# Simulated properties of KTlV6Ag2Au2O18, polymorph F3

The nominal charges in KTlV6Ag2Au2O18 are K +1, Tl +1, V +5, Ag +1, Au +1 and O -2. A structure search gave the polymorphs and their orderings their names. “The learned potential” is the interatomic potential of that search. Our DFT code, like VASP, is a plane-wave DFT code. These logs supplement a report on the compound, whose other calculations supply the inputs that aren't derived here.

F3-2, an ordering of polymorph F3, as relaxed in r²SCAN+rVV10 with no U, in fractional coordinates:
P1; a 8.385, b 10.070, c 10.633, α 113.7, β 101.6, γ 92.4
K 0.005 0.514 0.500
K 0.000 0.500 0.833
Tl 0.855 0.093 0.992
Tl 0.852 0.083 0.345
V 0.573 0.359 0.535
V 0.244 0.281 0.623
V 0.433 0.621 0.781
V 0.738 0.708 0.698
V 0.580 0.356 0.872
V 0.245 0.280 0.958
V 0.429 0.628 0.116
V 0.736 0.717 0.031
V 0.578 0.360 0.204
V 0.248 0.281 0.288
V 0.428 0.620 0.443
V 0.744 0.715 0.366
Ag 0.433 0.978 0.061
Ag 0.396 0.958 0.721
Ag 0.000 0.501 0.163
Ag 0.409 0.975 0.383
Au 0.679 0.040 0.626
Au 0.103 0.917 0.826
Au 0.102 0.916 0.147
Au 0.108 0.914 0.473
O 0.691 0.655 0.837
O 0.250 0.517 0.713
O 0.607 0.188 0.463
O 0.949 0.732 0.747
O 0.308 0.316 0.478
O 0.046 0.277 0.584
O 0.513 0.374 0.703
O 0.756 0.460 0.603
O 0.493 0.596 0.613
O 0.271 0.096 0.557
O 0.685 0.872 0.759
O 0.395 0.790 0.839
O 0.689 0.681 0.178
O 0.245 0.525 0.055
O 0.621 0.179 0.807
O 0.947 0.731 0.073
O 0.298 0.311 0.811
O 0.048 0.281 0.939
O 0.507 0.375 0.031
O 0.762 0.454 0.949
O 0.497 0.595 0.950
O 0.271 0.094 0.895
O 0.692 0.884 0.077
O 0.394 0.799 0.168
O 0.703 0.671 0.508
O 0.240 0.526 0.370
O 0.622 0.192 0.154
O 0.954 0.728 0.392
O 0.315 0.313 0.146
O 0.049 0.280 0.256
O 0.509 0.393 0.370
O 0.761 0.467 0.265
O 0.500 0.605 0.283
O 0.270 0.095 0.221
O 0.710 0.893 0.437
O 0.400 0.793 0.505
K has 9 O at 2.65–3.08 Å; Tl has 6 O at 2.64–3.07 Å; V has 4 or 5 O at 1.62–2.17 Å (uncounted ones from 2.21); Ag has 5 to 8 O at 2.24–2.86 Å (uncounted ones from 2.71); Au has 2 O at 1.99–2.04 Å.
By those neighbours, the K polyhedra share faces with one another and form isolated groups; the Tl polyhedra share faces with one another and form isolated groups; the V polyhedra share corners and edges with one another and form chains; the Ag polyhedra share corners and edges with one another and form isolated groups and chains; no two Au share an anion. All the bonds between cations and anions together form a three-dimensional network.

A calculation below may use another cell or other axes, or relax the structure again.

## Charges and bonding of KTlV6Ag2Au2O18 in polymorph F3

Values are for ordering F3-2 (P1) alone. It stands for 99% of this polymorph's weight at 300 K, which includes any orderings that have no DFT of their own.

Bader's analysis divides space at the surfaces across which the electron density has no gradient, so that each nucleus has a basin. The basins were found in the density of all electrons, rebuilt from the projector-augmented waves, with the weights of Yu and Trinkle in critic2. The smooth valence density was then added up in them, since a grid can't resolve the cusps at the nuclei.

The cell has 60 atoms, and these vectors in Å, which fix the axes x, y and z and all fractional coordinates: a₁ = (8.3847, 0.0206, 0.0227); a₂ = (-0.4443, 10.0601, 0.0247); a₃ = (-2.1602, -4.3885, 9.4411). The density is that of r²SCAN+rVV10 in VASP at 600 eV, on a 2×2×2 mesh of k-points, and is tabulated on a grid of 120×144×160 points.

```
       N       E                     dE             d eps       ncg     rms          rms(c)
DAV:   1    -0.911687326430E+03   -0.91169E+03   -0.13859E+01  9624   0.255E+01    0.103E+01
DAV:   2    -0.911991588616E+03   -0.30426E+00   -0.39493E+00 10264   0.270E+01    0.995E+00
DAV:   3    -0.911160722490E+03    0.83087E+00   -0.13384E+00 10168   0.181E+01    0.421E+00
DAV:   4    -0.911181435892E+03   -0.20713E-01   -0.30059E-01 10352   0.433E+00    0.144E+00
DAV:   5    -0.911173430702E+03    0.80052E-02   -0.94880E-02 10368   0.382E+00    0.809E-01
DAV:   6    -0.911167691150E+03    0.57396E-02   -0.22922E-02 10424   0.175E+00    0.309E-01
DAV:   7    -0.911168156245E+03   -0.46509E-03   -0.68791E-03 10552   0.602E-01    0.174E-01
DAV:   8    -0.911168255461E+03   -0.99216E-04   -0.19825E-03  9728   0.468E-01    0.109E-01
DAV:   9    -0.911168232290E+03    0.23171E-04   -0.57834E-04  8624   0.242E-01    0.484E-02
DAV:  10    -0.911168248463E+03   -0.16173E-04   -0.23202E-04  7888   0.116E-01    0.154E-02
DAV:  11    -0.911168254028E+03   -0.55646E-05   -0.58707E-05  4760   0.759E-02
   1 F= -.91116825E+03 E0= -.91116825E+03  d E =-.284056E-30
```

This is critic2's table, with the atoms in order of atomic number. Volumes are in bohr³, each of 0.14818 Å³. The last column has the valence electrons in each basin, and the columns cp, ncp and mult, which label the sites, aren't used. Nor are Pop and Lap, the sums of the whole density and its Laplacian, which the cusps spoil.

```
* Integrated atomic properties
# Integrable properties 1 to 4
# Id   cp   ncp   Name  Z   mult     Volume            Pop             Lap          electrons
  1    1    1      O    8   --   7.64520604E+01  9.13437877E+00 -1.44486257E+00  7.12056304E+00
  2    2    2      O    8   --   9.28307537E+01  8.98518354E+00  1.76118587E-01  6.98208169E+00
  3    3    3      O    8   --   9.28627052E+01  9.01472664E+00  8.87132238E-01  6.90948460E+00
  4    4    4      O    8   --   9.45822417E+01  8.93268933E+00 -1.52404243E-01  6.94821306E+00
  5    5    5      O    8   --   7.97512776E+01  9.11653998E+00 -9.33783026E-01  7.12523790E+00
  6    6    6      O    8   --   1.07287736E+02  8.83669502E+00  1.11732132E+00  6.86868445E+00
  7    7    7      O    8   --   7.83498921E+01  9.13253729E+00 -1.56480876E-01  7.16610040E+00
  8    8    8      O    8   --   9.49087658E+01  8.94603947E+00  4.54796573E-02  6.96206839E+00
  9    9    9      O    8   --   7.43642924E+01  9.25438366E+00 -1.76940680E+00  7.17540708E+00
  10   10   10     O    8   --   8.05618283E+01  8.94524959E+00 -6.81141782E-01  6.95772135E+00
  11   11   11     O    8   --   8.51525975E+01  8.83944198E+00 -4.82373227E-01  6.85937456E+00
  12   12   12     O    8   --   9.08164083E+01  8.85539958E+00  5.91359455E+00  6.88891957E+00
  13   13   13     O    8   --   7.77878166E+01  9.07888853E+00  1.78550138E+00  7.10764492E+00
  14   14   14     O    8   --   9.24138031E+01  8.94419167E+00 -8.15089368E-01  6.97039901E+00
  15   15   15     O    8   --   8.98071964E+01  8.92387524E+00  5.33492789E-02  6.94458929E+00
  16   16   16     O    8   --   9.18301191E+01  8.89854047E+00 -1.08931462E+01  6.93679975E+00
  17   17   17     O    8   --   8.34609183E+01  9.14411080E+00  6.01962806E-01  7.10709848E+00
  18   18   18     O    8   --   1.04109465E+02  8.84651494E+00  1.15519238E+00  6.86958454E+00
  19   19   19     O    8   --   7.73387688E+01  9.29458121E+00 -6.79019495E-01  7.15028707E+00
  20   20   20     O    8   --   9.11394018E+01  8.86486608E+00 -5.64201139E-02  6.90681603E+00
  21   21   21     O    8   --   7.43765173E+01  9.13474217E+00 -1.36461882E+00  7.16397861E+00
  22   22   22     O    8   --   8.22047288E+01  8.91669643E+00  2.51566721E-01  6.96289446E+00
  23   23   23     O    8   --   8.93190633E+01  8.90424293E+00 -1.51586270E-01  6.87994271E+00
  24   24   24     O    8   --   9.15230220E+01  8.90285380E+00  2.63327047E+00  6.90245540E+00
  25   25   25     O    8   --   7.94132413E+01  9.06512664E+00  1.23491584E+00  7.10336345E+00
  26   26   26     O    8   --   9.02081513E+01  8.96434987E+00  4.96873804E-01  6.95920258E+00
  27   27   27     O    8   --   9.86128752E+01  8.88233758E+00  2.56824831E-01  6.90818552E+00
  28   28   28     O    8   --   9.00029158E+01  8.90023947E+00  1.55259641E+00  6.92529405E+00
  29   29   29     O    8   --   7.62495245E+01  9.09995471E+00 -2.06912995E+00  7.10166775E+00
  30   30   30     O    8   --   9.57216500E+01  8.89792472E+00  7.78708870E+00  6.88690612E+00
  31   31   31     O    8   --   7.47573025E+01  9.15710085E+00 -1.78470594E+00  7.16944621E+00
  32   32   32     O    8   --   9.08049095E+01  8.96107989E+00  1.78422262E+00  6.96911519E+00
  33   33   33     O    8   --   7.35419219E+01  9.19448679E+00 -1.55745369E+00  7.15432483E+00
  34   34   34     O    8   --   7.99283204E+01  8.92275708E+00  7.48249765E-01  6.96033929E+00
  35   35   35     O    8   --   8.41180747E+01  8.91878239E+00  5.60616949E-01  6.92567924E+00
  36   36   36     O    8   --   8.69367358E+01  8.92554209E+00  2.24045284E-01  6.89656800E+00
  37   37   37     K    19  --   1.20662946E+02  1.82869515E+01  1.89243609E+01  8.12740354E+00
  38   38   38     K    19  --   1.21983821E+02  1.98926095E+01  1.66510007E+01  8.12382580E+00
  39   39   39     V    23  --   4.56249001E+01  2.07412201E+01  2.66871014E+00  1.07462519E+01
  40   40   40     V    23  --   4.52452520E+01  1.99160832E+01 -3.08426825E-01  1.07258041E+01
  41   41   41     V    23  --   4.54638387E+01  2.06151484E+01  3.00814327E+00  1.07514257E+01
  42   42   42     V    23  --   4.48547152E+01  2.01455445E+01  1.18571234E+00  1.07412834E+01
  43   43   43     V    23  --   4.66635968E+01  1.98019866E+01 -8.46003383E-01  1.07390484E+01
  44   44   44     V    23  --   4.57304786E+01  2.00317492E+01  9.77884444E-01  1.07296007E+01
  45   45   45     V    23  --   4.61553186E+01  1.97648283E+01  9.56998769E-01  1.07519269E+01
  46   46   46     V    23  --   4.55747714E+01  2.02746184E+01 -7.39888062E-01  1.07459517E+01
  47   47   47     V    23  --   4.62676468E+01  1.99641187E+01  9.23602937E-01  1.07483261E+01
  48   48   48     V    23  --   4.57878369E+01  1.99567647E+01  4.65596176E-01  1.07395684E+01
  49   49   49     V    23  --   4.53735237E+01  2.02031812E+01  1.13045732E+00  1.07489465E+01
  50   50   50     V    23  --   4.50246493E+01  2.02217965E+01 -6.06634864E-01  1.07142140E+01
  51   51   51     Ag   47  --   1.18277122E+02  6.17799343E+01 -1.14981086E+01  1.81937890E+01
  52   52   52     Ag   47  --   1.16946686E+02  4.45342521E+01 -4.98932833E+00  1.82318156E+01
  53   53   53     Ag   47  --   1.28553776E+02  5.87732826E+01 -3.90218925E+01  1.81984501E+01
  54   54   54     Ag   47  --   1.12645923E+02  4.52140670E+01  3.30971724E+00  1.82311492E+01
  55   55   55     Au   79  --   1.63102474E+02  7.25810495E+01  5.75474702E-01  1.83659809E+01
  56   56   56     Au   79  --   1.70066014E+02  8.10122613E+01 -1.71504630E+01  1.85116722E+01
  57   57   57     Au   79  --   1.57468897E+02  7.50663411E+01  2.15972222E+01  1.85140722E+01
  58   58   58     Au   79  --   1.68187525E+02  7.65433385E+01 -9.29490319E-01  1.84975854E+01
  59   59   59     Tl   81  --   1.70649932E+02  7.37259024E+01 -1.90528294E+00  1.41448160E+01
  60   60   60     Tl   81  --   1.74644584E+02  8.32287112E+01  1.34633648E+00  1.41506562E+01
------------------------------------------------------------------------------------------------
  Sum                            5.38448323E+03  1.27601279E+03 -2.95492519E-11  5.72000002E+02
```

critic2 took 7.7 s, reading the grids included, with 16 threads (AMD EPYC).

The basins hold 572.000 of the cell's 572 valence electrons, and fill 797.90 of its 797.90 Å³. An atom's charge is the valence count that the calculation gives it, less the electrons N in its basin. Its radius is that of a sphere of the basin's volume.

| Site | Atoms | Fractional position | Valence | N | Charge (e) | Volume (Å³) | Radius (Å) |
| --- | --- | --- | --- | --- | --- | --- | --- |
| K1 | 1 | 0.005 0.514 0.500 | 9 | 8.127 | +0.873 | 17.88 | 1.62 |
| K2 | 1 | 0.000 0.500 0.833 | 9 | 8.124 | +0.876 | 18.08 | 1.63 |
| Tl1 | 1 | 0.855 0.093 0.992 | 15 | 14.145 | +0.855 | 25.29 | 1.82 |
| Tl2 | 1 | 0.852 0.083 0.345 | 15 | 14.151 | +0.849 | 25.88 | 1.83 |
| V1 | 1 | 0.573 0.359 0.535 | 13 | 10.746 | +2.254 | 6.76 | 1.17 |
| V2 | 1 | 0.244 0.281 0.623 | 13 | 10.726 | +2.274 | 6.70 | 1.17 |
| V3 | 1 | 0.433 0.621 0.781 | 13 | 10.751 | +2.249 | 6.74 | 1.17 |
| V4 | 1 | 0.738 0.708 0.698 | 13 | 10.741 | +2.259 | 6.65 | 1.17 |
| V5 | 1 | 0.580 0.356 0.872 | 13 | 10.739 | +2.261 | 6.91 | 1.18 |
| V6 | 1 | 0.245 0.280 0.958 | 13 | 10.730 | +2.270 | 6.78 | 1.17 |
| V7 | 1 | 0.429 0.628 0.116 | 13 | 10.752 | +2.248 | 6.84 | 1.18 |
| V8 | 1 | 0.736 0.717 0.031 | 13 | 10.746 | +2.254 | 6.75 | 1.17 |
| V9 | 1 | 0.578 0.360 0.204 | 13 | 10.748 | +2.252 | 6.86 | 1.18 |
| V10 | 1 | 0.248 0.281 0.288 | 13 | 10.740 | +2.260 | 6.79 | 1.17 |
| V11 | 1 | 0.428 0.620 0.443 | 13 | 10.749 | +2.251 | 6.72 | 1.17 |
| V12 | 1 | 0.744 0.715 0.366 | 13 | 10.714 | +2.286 | 6.67 | 1.17 |
| Ag1 | 1 | 0.433 0.978 0.061 | 19 | 18.194 | +0.806 | 17.53 | 1.61 |
| Ag2 | 1 | 0.396 0.958 0.721 | 19 | 18.232 | +0.768 | 17.33 | 1.61 |
| Ag3 | 1 | 0.000 0.501 0.163 | 19 | 18.198 | +0.802 | 19.05 | 1.66 |
| Ag4 | 1 | 0.409 0.975 0.383 | 19 | 18.231 | +0.769 | 16.69 | 1.59 |
| Au1 | 1 | 0.679 0.040 0.626 | 19 | 18.366 | +0.634 | 24.17 | 1.79 |
| Au2 | 1 | 0.103 0.917 0.826 | 19 | 18.512 | +0.488 | 25.20 | 1.82 |
| Au3 | 1 | 0.102 0.916 0.147 | 19 | 18.514 | +0.486 | 23.33 | 1.77 |
| Au4 | 1 | 0.108 0.914 0.473 | 19 | 18.498 | +0.502 | 24.92 | 1.81 |
| O1 | 1 | 0.691 0.655 0.837 | 6 | 7.121 | -1.121 | 11.33 | 1.39 |
| O2 | 1 | 0.250 0.517 0.713 | 6 | 6.982 | -0.982 | 13.76 | 1.49 |
| O3 | 1 | 0.607 0.188 0.463 | 6 | 6.910 | -0.910 | 13.76 | 1.49 |
| O4 | 1 | 0.949 0.732 0.747 | 6 | 6.948 | -0.948 | 14.02 | 1.50 |
| O5 | 1 | 0.308 0.316 0.478 | 6 | 7.125 | -1.125 | 11.82 | 1.41 |
| O6 | 1 | 0.046 0.277 0.584 | 6 | 6.869 | -0.869 | 15.90 | 1.56 |
| O7 | 1 | 0.513 0.374 0.703 | 6 | 7.166 | -1.166 | 11.61 | 1.40 |
| O8 | 1 | 0.756 0.460 0.603 | 6 | 6.962 | -0.962 | 14.06 | 1.50 |
| O9 | 1 | 0.493 0.596 0.613 | 6 | 7.175 | -1.175 | 11.02 | 1.38 |
| O10 | 1 | 0.271 0.096 0.557 | 6 | 6.958 | -0.958 | 11.94 | 1.42 |
| O11 | 1 | 0.685 0.872 0.759 | 6 | 6.859 | -0.859 | 12.62 | 1.44 |
| O12 | 1 | 0.395 0.790 0.839 | 6 | 6.889 | -0.889 | 13.46 | 1.48 |
| O13 | 1 | 0.689 0.681 0.178 | 6 | 7.108 | -1.108 | 11.53 | 1.40 |
| O14 | 1 | 0.245 0.525 0.055 | 6 | 6.970 | -0.970 | 13.69 | 1.48 |
| O15 | 1 | 0.621 0.179 0.807 | 6 | 6.945 | -0.945 | 13.31 | 1.47 |
| O16 | 1 | 0.947 0.731 0.073 | 6 | 6.937 | -0.937 | 13.61 | 1.48 |
| O17 | 1 | 0.298 0.311 0.811 | 6 | 7.107 | -1.107 | 12.37 | 1.43 |
| O18 | 1 | 0.048 0.281 0.939 | 6 | 6.870 | -0.870 | 15.43 | 1.54 |
| O19 | 1 | 0.507 0.375 0.031 | 6 | 7.150 | -1.150 | 11.46 | 1.40 |
| O20 | 1 | 0.762 0.454 0.949 | 6 | 6.907 | -0.907 | 13.51 | 1.48 |
| O21 | 1 | 0.497 0.595 0.950 | 6 | 7.164 | -1.164 | 11.02 | 1.38 |
| O22 | 1 | 0.271 0.094 0.895 | 6 | 6.963 | -0.963 | 12.18 | 1.43 |
| O23 | 1 | 0.692 0.884 0.077 | 6 | 6.880 | -0.880 | 13.24 | 1.47 |
| O24 | 1 | 0.394 0.799 0.168 | 6 | 6.902 | -0.902 | 13.56 | 1.48 |
| O25 | 1 | 0.703 0.671 0.508 | 6 | 7.103 | -1.103 | 11.77 | 1.41 |
| O26 | 1 | 0.240 0.526 0.370 | 6 | 6.959 | -0.959 | 13.37 | 1.47 |
| O27 | 1 | 0.622 0.192 0.154 | 6 | 6.908 | -0.908 | 14.61 | 1.52 |
| O28 | 1 | 0.954 0.728 0.392 | 6 | 6.925 | -0.925 | 13.34 | 1.47 |
| O29 | 1 | 0.315 0.313 0.146 | 6 | 7.102 | -1.102 | 11.30 | 1.39 |
| O30 | 1 | 0.049 0.280 0.256 | 6 | 6.887 | -0.887 | 14.18 | 1.50 |
| O31 | 1 | 0.509 0.393 0.370 | 6 | 7.169 | -1.169 | 11.08 | 1.38 |
| O32 | 1 | 0.761 0.467 0.265 | 6 | 6.969 | -0.969 | 13.46 | 1.48 |
| O33 | 1 | 0.500 0.605 0.283 | 6 | 7.154 | -1.154 | 10.90 | 1.38 |
| O34 | 1 | 0.270 0.095 0.221 | 6 | 6.960 | -0.960 | 11.84 | 1.41 |
| O35 | 1 | 0.710 0.893 0.437 | 6 | 6.926 | -0.926 | 12.47 | 1.44 |
| O36 | 1 | 0.400 0.793 0.505 | 6 | 6.897 | -0.897 | 12.88 | 1.45 |

For an error bar the charges were found again in r²SCAN with lighter settings: 500 eV, a 1×1×1 mesh, a grid of 100×120×128 points and no rVV10.

```
* Integrated atomic properties
# Integrable properties 1 to 4
# Id   cp   ncp   Name  Z   mult     Volume            Pop             Lap          electrons
  1    1    1      O    8   --   7.62413765E+01  9.10563825E+00  1.78848347E+00  7.11589429E+00
  2    2    2      O    8   --   9.28520249E+01  9.06013292E+00 -7.22250259E-01  6.97734923E+00
  3    3    3      O    8   --   9.28556755E+01  8.83400527E+00 -1.08802804E+01  6.90562901E+00
  4    4    4      O    8   --   9.45920218E+01  8.98868797E+00  2.25046088E+00  6.94470612E+00
  5    5    5      O    8   --   7.95784262E+01  9.24080488E+00  5.06216996E+00  7.12127650E+00
  6    6    6      O    8   --   1.07247732E+02  8.78446056E+00 -2.52866749E-02  6.86307094E+00
  7    7    7      O    8   --   7.81944829E+01  9.21914663E+00  2.90781870E+00  7.16481780E+00
  8    8    8      O    8   --   9.49485348E+01  8.94802622E+00  4.88543609E-01  6.95752634E+00
  9    9    9      O    8   --   7.41872723E+01  9.09899508E+00  5.87304746E-01  7.17324852E+00
  10   10   10     O    8   --   8.05399831E+01  8.92676379E+00  1.31459038E+01  6.95425768E+00
  11   11   11     O    8   --   8.51100025E+01  8.76771939E+00  1.15115155E+01  6.85352657E+00
  12   12   12     O    8   --   9.07382689E+01  8.80562437E+00  5.46480743E-01  6.88427368E+00
  13   13   13     O    8   --   7.76068897E+01  9.19933404E+00  5.08527032E+00  7.10266622E+00
  14   14   14     O    8   --   9.23416779E+01  8.96085569E+00  2.72545937E-01  6.96469468E+00
  15   15   15     O    8   --   8.97692861E+01  8.92015901E+00  5.80040475E-01  6.94021926E+00
  16   16   16     O    8   --   9.18845706E+01  8.87325001E+00 -1.09611337E+01  6.93442157E+00
  17   17   17     O    8   --   8.32251016E+01  9.07351341E+00  1.18818244E+00  7.10292998E+00
  18   18   18     O    8   --   1.04188210E+02  8.83703954E+00 -3.04276299E-01  6.86469172E+00
  19   19   19     O    8   --   7.71270943E+01  9.24970870E+00  3.30822853E+00  7.14655318E+00
  20   20   20     O    8   --   9.09884059E+01  8.85843720E+00  1.99190233E-01  6.89941004E+00
  21   21   21     O    8   --   7.41866964E+01  9.08390002E+00  6.55202278E-01  7.16125164E+00
  22   22   22     O    8   --   8.21154789E+01  8.93178346E+00 -1.95886619E-01  6.95907565E+00
  23   23   23     O    8   --   8.93814382E+01  8.93259049E+00 -2.27280003E+00  6.87615116E+00
  24   24   24     O    8   --   9.14185283E+01  8.82264568E+00  1.09845766E+01  6.89725918E+00
  25   25   25     O    8   --   7.91916362E+01  9.04066596E+00 -5.61317235E-01  7.09784362E+00
  26   26   26     O    8   --   9.01600505E+01  9.02713596E+00  1.18257182E+00  6.95351131E+00
  27   27   27     O    8   --   9.85857154E+01  8.93781303E+00 -8.92041110E-01  6.90329708E+00
  28   28   28     O    8   --   9.00081397E+01  8.89780899E+00  1.05246745E+00  6.92081485E+00
  29   29   29     O    8   --   7.61035363E+01  9.02307194E+00  3.00214012E+00  7.09755421E+00
  30   30   30     O    8   --   9.56650086E+01  8.89811506E+00  5.26609108E+00  6.88180963E+00
  31   31   31     O    8   --   7.45787352E+01  9.16806868E+00  2.45207517E+00  7.16818836E+00
  32   32   32     O    8   --   9.07455107E+01  9.26937353E+00  1.07510553E+00  6.96383035E+00
  33   33   33     O    8   --   7.33672078E+01  9.12312636E+00  6.45493229E-01  7.15095060E+00
  34   34   34     O    8   --   7.98366500E+01  8.95133551E+00 -1.74963928E+01  6.95628228E+00
  35   35   35     O    8   --   8.41412827E+01  9.18648665E+00  3.51556301E+00  6.92156739E+00
  36   36   36     O    8   --   8.68471947E+01  8.88993297E+00 -2.19898789E+01  6.89150170E+00
  37   37   37     K    19  --   1.20626074E+02  1.74373643E+01  1.59693574E+01  8.12659204E+00
  38   38   38     K    19  --   1.21924145E+02  1.80160510E+01  1.00413014E+01  8.12280861E+00
  39   39   39     V    23  --   4.58741718E+01  1.99113290E+01  2.82591908E-01  1.07590385E+01
  40   40   40     V    23  --   4.54924096E+01  1.98784650E+01 -2.47057353E+00  1.07385572E+01
  41   41   41     V    23  --   4.57495089E+01  1.96314097E+01 -7.07940016E-01  1.07658944E+01
  42   42   42     V    23  --   4.50999889E+01  2.07149274E+01  5.24928509E-01  1.07537343E+01
  43   43   43     V    23  --   4.69168798E+01  2.06796343E+01 -6.41600579E-01  1.07525404E+01
  44   44   44     V    23  --   4.60063328E+01  1.95370621E+01 -1.48630259E+00  1.07431142E+01
  45   45   45     V    23  --   4.64658537E+01  2.01920938E+01 -1.46568593E+00  1.07673946E+01
  46   46   46     V    23  --   4.58463891E+01  2.05356401E+01 -2.57918657E+00  1.07596012E+01
  47   47   47     V    23  --   4.65664350E+01  2.33655674E+01 -7.51674176E+00  1.07620349E+01
  48   48   48     V    23  --   4.60388601E+01  2.19718236E+01 -4.77006647E+00  1.07520642E+01
  49   49   49     V    23  --   4.56449264E+01  1.97586753E+01 -1.16245900E+00  1.07632858E+01
  50   50   50     V    23  --   4.52861623E+01  2.02199517E+01 -1.31081605E+00  1.07285122E+01
  51   51   51     Ag   47  --   1.18370659E+02  4.42082675E+01 -2.57863479E+01  1.81916389E+01
  52   52   52     Ag   47  --   1.16949328E+02  4.44058748E+01 -1.38414190E+01  1.82311502E+01
  53   53   53     Ag   47  --   1.28673429E+02  5.56815456E+01 -2.18064887E+01  1.82003969E+01
  54   54   54     Ag   47  --   1.12660440E+02  8.99836494E+01  5.73609917E+01  1.82295534E+01
  55   55   55     Au   79  --   1.62844883E+02  8.15405225E+01  3.33536852E+00  1.83633082E+01
  56   56   56     Au   79  --   1.70045990E+02  7.54534200E+01 -8.89386268E+00  1.85125249E+01
  57   57   57     Au   79  --   1.57362329E+02  8.33409111E+01  1.85937765E+01  1.85136207E+01
  58   58   58     Au   79  --   1.68288789E+02  7.35409778E+01 -1.28433199E+01  1.84996917E+01
  59   59   59     Tl   81  --   1.70599915E+02  7.51352169E+01 -1.71435930E+01  1.41426923E+01
  60   60   60     Tl   81  --   1.74599486E+02  9.14191407E+01  5.86620618E+00  1.41482082E+01
------------------------------------------------------------------------------------------------
  Sum                            5.38448323E+03  1.32049568E+03  1.21858079E-12  5.72000010E+02
```

critic2 took 5.9 s, reading the grids included, with 16 threads (AMD EPYC).

Then they were found with those settings in the hybrid HSE06.

```
       N       E                     dE             d eps       ncg     rms          rms(c)
DAV:   1    -0.528210450121E+03   -0.52821E+03   -0.11244E+01  1232   0.325E+01    0.104E+01
DAV:   2    -0.527442166353E+03    0.76828E+00   -0.19355E+00  1264   0.145E+01    0.795E+00
DAV:   3    -0.527609674456E+03   -0.16751E+00   -0.88823E-01  1344   0.700E+00    0.652E+00
DAV:   4    -0.527542399943E+03    0.67275E-01   -0.18188E-01  1248   0.398E+00    0.485E+00
DAV:   5    -0.527553906047E+03   -0.11506E-01   -0.13190E-01  1184   0.185E+00    0.368E+00
DAV:   6    -0.527551793178E+03    0.21129E-02   -0.21709E-02   992   0.149E+00    0.282E+00
DAV:   7    -0.527550574262E+03    0.12189E-02   -0.56794E-03   688   0.802E-01    0.217E+00
DAV:   8    -0.527550437092E+03    0.13717E-03   -0.20307E-03   528   0.491E-01    0.175E+00
DAV:   9    -0.527549964553E+03    0.47254E-03   -0.16867E-03   480   0.325E-01    0.134E+00
DAV:  10    -0.527549947550E+03    0.17003E-04   -0.13465E-03   480   0.353E-01    0.103E+00
DAV:  11    -0.527549936865E+03    0.10684E-04   -0.10739E-03   432   0.229E-01    0.773E-01
DAV:  12    -0.527549971413E+03   -0.34547E-04   -0.87992E-04   432   0.307E-01    0.587E-01
DAV:  13    -0.527550024926E+03   -0.53513E-04   -0.79060E-04   432   0.197E-01    0.445E-01
DAV:  14    -0.527550083102E+03   -0.58177E-04   -0.63672E-04   432   0.257E-01
   1 F= -.52755008E+03 E0= -.52755008E+03  d E =-.210964E-20
```

```
* Integrated atomic properties
# Integrable properties 1 to 4
# Id   cp   ncp   Name  Z   mult     Volume            Pop             Lap          electrons
  1    1    1      O    8   --   7.63265226E+01  9.13884617E+00  1.86443412E+00  7.14846380E+00
  2    2    2      O    8   --   9.29314981E+01  9.08227630E+00 -7.07805044E-01  6.99865321E+00
  3    3    3      O    8   --   9.32128201E+01  8.85149577E+00 -1.05051291E+01  6.92235833E+00
  4    4    4      O    8   --   9.49728061E+01  9.01197095E+00  2.25649211E+00  6.96744589E+00
  5    5    5      O    8   --   7.97192043E+01  9.27438193E+00  4.82613341E+00  7.15426648E+00
  6    6    6      O    8   --   1.07547052E+02  8.79944749E+00 -7.36118593E-02  6.87746924E+00
  7    7    7      O    8   --   7.82962175E+01  9.25199147E+00  2.92985917E+00  7.19693179E+00
  8    8    8      O    8   --   9.50534367E+01  8.96886178E+00  5.50813713E-01  6.97770229E+00
  9    9    9      O    8   --   7.42601231E+01  9.13135595E+00  4.82504390E-01  7.20479248E+00
  10   10   10     O    8   --   8.09479637E+01  8.94942883E+00  1.41145197E+01  6.97642900E+00
  11   11   11     O    8   --   8.53670619E+01  8.78349637E+00  1.08660334E+01  6.86863063E+00
  12   12   12     O    8   --   9.09578762E+01  8.81684627E+00  6.82620569E-01  6.89474692E+00
  13   13   13     O    8   --   7.77603598E+01  9.23322069E+00  4.42605351E+00  7.13601364E+00
  14   14   14     O    8   --   9.25187622E+01  8.98169117E+00  2.66390569E-01  6.98500139E+00
  15   15   15     O    8   --   9.02228506E+01  8.94156794E+00  4.54331344E-01  6.96091634E+00
  16   16   16     O    8   --   9.23281428E+01  8.89591850E+00 -1.05845424E+01  6.95666216E+00
  17   17   17     O    8   --   8.33463573E+01  9.10716813E+00  8.39871608E-01  7.13591080E+00
  18   18   18     O    8   --   1.04537194E+02  8.85228732E+00 -4.61997671E-01  6.87961425E+00
  19   19   19     O    8   --   7.72339848E+01  9.28290806E+00  3.21238849E+00  7.17914902E+00
  20   20   20     O    8   --   9.10704165E+01  8.87403028E+00  1.26955357E-01  6.91430972E+00
  21   21   21     O    8   --   7.42676352E+01  9.11668827E+00  6.66277599E-01  7.19331500E+00
  22   22   22     O    8   --   8.25090791E+01  8.95388296E+00 -1.36919796E-01  6.98074703E+00
  23   23   23     O    8   --   8.96405298E+01  8.94833148E+00 -2.22252745E+00  6.89145701E+00
  24   24   24     O    8   --   9.16702508E+01  8.83399870E+00  1.12884791E+01  6.90807301E+00
  25   25   25     O    8   --   7.93023255E+01  9.07357597E+00 -8.70291245E-01  7.13005726E+00
  26   26   26     O    8   --   9.03213765E+01  9.04726039E+00  9.81221796E-01  6.97300780E+00
  27   27   27     O    8   --   9.89435994E+01  8.95469169E+00 -7.17934632E-01  6.91965044E+00
  28   28   28     O    8   --   9.03829978E+01  8.91820635E+00  9.84421681E-01  6.94052155E+00
  29   29   29     O    8   --   7.62781600E+01  9.05675667E+00  2.61053970E+00  7.13067467E+00
  30   30   30     O    8   --   9.59279902E+01  8.91457273E+00  5.25299768E+00  6.89786583E+00
  31   31   31     O    8   --   7.46561123E+01  9.20116078E+00  2.77977252E+00  7.20059751E+00
  32   32   32     O    8   --   9.09193616E+01  9.29110220E+00  1.23609785E+00  6.98505271E+00
  33   33   33     O    8   --   7.34623274E+01  9.15542568E+00  5.65276366E-01  7.18259299E+00
  34   34   34     O    8   --   8.01863287E+01  8.97261355E+00 -1.79181524E+01  6.97723610E+00
  35   35   35     O    8   --   8.45412930E+01  9.20683226E+00  3.99438678E+00  6.94125438E+00
  36   36   36     O    8   --   8.71286980E+01  8.90279117E+00 -2.11826474E+01  6.90370177E+00
  37   37   37     K    19  --   1.20735455E+02  1.74346429E+01  1.63403592E+01  8.12419817E+00
  38   38   38     K    19  --   1.22041723E+02  1.80134646E+01  1.20567451E+01  8.12052039E+00
  39   39   39     V    23  --   4.56247301E+01  1.98467694E+01  1.47462189E-01  1.06955655E+01
  40   40   40     V    23  --   4.52066222E+01  1.98091920E+01 -2.26663466E+00  1.06704910E+01
  41   41   41     V    23  --   4.54712167E+01  1.95644916E+01 -7.14889089E-01  1.07003142E+01
  42   42   42     V    23  --   4.48443350E+01  2.06481770E+01  4.12340825E-01  1.06880159E+01
  43   43   43     V    23  --   4.65970902E+01  2.06104097E+01 -5.80343092E-01  1.06844047E+01
  44   44   44     V    23  --   4.57081292E+01  1.94677695E+01 -1.34640184E+00  1.06746632E+01
  45   45   45     V    23  --   4.61747366E+01  2.01251504E+01 -1.43545848E+00  1.07013775E+01
  46   46   46     V    23  --   4.55679936E+01  2.04690171E+01 -2.09366106E+00  1.06938309E+01
  47   47   47     V    23  --   4.62980901E+01  2.33006213E+01 -7.78518635E+00  1.06977937E+01
  48   48   48     V    23  --   4.57354493E+01  2.19026951E+01 -3.97390961E+00  1.06835045E+01
  49   49   49     V    23  --   4.53771065E+01  1.96917163E+01 -1.09430194E+00  1.06975165E+01
  50   50   50     V    23  --   4.49754071E+01  2.01462009E+01 -8.94655978E-01  1.06563767E+01
  51   51   51     Ag   47  --   1.18096916E+02  4.42263119E+01 -2.41428321E+01  1.82099559E+01
  52   52   52     Ag   47  --   1.16640718E+02  4.44202301E+01 -1.55839198E+01  1.82457832E+01
  53   53   53     Ag   47  --   1.27923253E+02  5.56823773E+01 -2.41844913E+01  1.82015870E+01
  54   54   54     Ag   47  --   1.12435554E+02  8.99995718E+01  5.50092539E+01  1.82455170E+01
  55   55   55     Au   79  --   1.62236629E+02  8.15400902E+01  2.86803665E+00  1.83640602E+01
  56   56   56     Au   79  --   1.69444801E+02  7.54448459E+01 -8.62558560E+00  1.85052691E+01
  57   57   57     Au   79  --   1.56804567E+02  8.33336582E+01  1.83065243E+01  1.85078065E+01
  58   58   58     Au   79  --   1.67621641E+02  7.35307596E+01 -1.20949654E+01  1.84907535E+01
  59   59   59     Tl   81  --   1.70120865E+02  7.51132192E+01 -1.68720812E+01  1.41220495E+01
  60   60   60     Tl   81  --   1.74051486E+02  9.13968331E+01  5.67128187E+00  1.41273831E+01
------------------------------------------------------------------------------------------------
  Sum                            5.38448323E+03  1.32049530E+03  4.95514740E-12  5.72000010E+02
```

The error bar is the root of the sum of the squares of the two changes in each element's mean. It covers the settings and the choice between these two functionals, and not the choice of how to divide space.

| Element | First run (e) | Lighter settings (e) | HSE06 (e) | ± |
| --- | --- | --- | --- | --- |
| K | +0.874 | +0.875 | +0.878 | 0.003 |
| Tl | +0.852 | +0.855 | +0.875 | 0.021 |
| V | +2.260 | +2.246 | +2.313 | 0.068 |
| Ag | +0.786 | +0.787 | +0.774 | 0.013 |
| Au | +0.528 | +0.528 | +0.533 | 0.005 |
| O | -0.995 | -0.991 | -1.014 | 0.023 |

Hirshfeld's rule divides space otherwise. It shares the density at each point among the atoms in proportion to their free, neutral densities, and usually gives smaller charges. Here it was applied to the smooth valence density of the first run.

```
* Integrated atomic properties
# Integrable properties 1 to 4
# Id   cp   ncp   Name  Z   mult     Volume            Pop             Lap          electrons
  1    1    1      O    8   --   5.01612259E+01  8.29787814E+00 -2.28366640E+00  6.28754577E+00
  2    2    2      O    8   --   6.06563564E+01  8.29278742E+00 -1.89659474E+00  6.29228435E+00
  3    3    3      O    8   --   6.14491083E+01  8.39310328E+00 -1.67584048E+00  6.28898242E+00
  4    4    4      O    8   --   6.28441171E+01  8.27412307E+00 -1.72962358E+00  6.28983516E+00
  5    5    5      O    8   --   5.12485086E+01  8.27646123E+00 -2.30249712E+00  6.28848583E+00
  6    6    6      O    8   --   7.04974493E+01  8.24850730E+00 -1.59480708E+00  6.28178978E+00
  7    7    7      O    8   --   4.94685808E+01  8.24445606E+00 -2.42708966E+00  6.28141088E+00
  8    8    8      O    8   --   6.21443168E+01  8.27169228E+00 -1.84733210E+00  6.29013745E+00
  9    9    9      O    8   --   4.75281339E+01  8.34957573E+00 -2.48112193E+00  6.27423412E+00
  10   10   10     O    8   --   5.47815777E+01  8.27117499E+00 -1.76757180E+00  6.28381578E+00
  11   11   11     O    8   --   5.97288455E+01  8.25223331E+00 -1.61176501E+00  6.27325648E+00
  12   12   12     O    8   --   5.97967024E+01  8.24067914E+00 -1.61272922E+00  6.27608111E+00
  13   13   13     O    8   --   5.07438634E+01  8.26016225E+00 -2.22890353E+00  6.29230638E+00
  14   14   14     O    8   --   6.03079598E+01  8.25779829E+00 -1.86561218E+00  6.28642043E+00
  15   15   15     O    8   --   5.90259073E+01  8.25979732E+00 -1.74756770E+00  6.28070504E+00
  16   16   16     O    8   --   6.19835075E+01  8.24827251E+00 -1.69236056E+00  6.28672787E+00
  17   17   17     O    8   --   5.27822293E+01  8.32265761E+00 -2.25081605E+00  6.28888794E+00
  18   18   18     O    8   --   6.90738159E+01  8.26111926E+00 -1.56670951E+00  6.28561468E+00
  19   19   19     O    8   --   4.92162620E+01  8.42123642E+00 -2.41400822E+00  6.28035843E+00
  20   20   20     O    8   --   6.09972379E+01  8.22395999E+00 -1.75084997E+00  6.26814496E+00
  21   21   21     O    8   --   4.76715495E+01  8.23902413E+00 -2.44481211E+00  6.27185167E+00
  22   22   22     O    8   --   5.50836904E+01  8.23707500E+00 -1.76949852E+00  6.28343323E+00
  23   23   23     O    8   --   6.14213906E+01  8.30086336E+00 -1.63690654E+00  6.27781063E+00
  24   24   24     O    8   --   5.98654165E+01  8.28170856E+00 -1.62537648E+00  6.28313718E+00
  25   25   25     O    8   --   5.15104557E+01  8.24469901E+00 -2.23461343E+00  6.28628437E+00
  26   26   26     O    8   --   5.96348853E+01  8.28634002E+00 -1.84459956E+00  6.28360332E+00
  27   27   27     O    8   --   6.42561660E+01  8.26089551E+00 -1.64944638E+00  6.28810412E+00
  28   28   28     O    8   --   6.10129512E+01  8.25560608E+00 -1.68563023E+00  6.28086911E+00
  29   29   29     O    8   --   5.01265764E+01  8.28434814E+00 -2.23875390E+00  6.28940341E+00
  30   30   30     O    8   --   6.54193032E+01  8.29942738E+00 -1.62182464E+00  6.28978967E+00
  31   31   31     O    8   --   4.78812618E+01  8.26197576E+00 -2.45536837E+00  6.27784556E+00
  32   32   32     O    8   --   5.98300643E+01  8.27578145E+00 -1.87273329E+00  6.28616301E+00
  33   33   33     O    8   --   4.75540541E+01  8.31266427E+00 -2.41790429E+00  6.27610920E+00
  34   34   34     O    8   --   5.42855012E+01  8.24514976E+00 -1.77207925E+00  6.28295594E+00
  35   35   35     O    8   --   5.72797206E+01  8.26697596E+00 -1.72835011E+00  6.27391397E+00
  36   36   36     O    8   --   5.85168350E+01  8.31407044E+00 -1.62317022E+00  6.28692068E+00
  37   37   37     K    19  --   1.61487521E+02  1.88973098E+01  2.15163770E+00  8.73481139E+00
  38   38   38     K    19  --   1.67836596E+02  2.05027696E+01  2.15033354E+00  8.73181014E+00
  39   39   39     V    23  --   1.14479707E+02  2.24823412E+01  4.52726019E+00  1.24795186E+01
  40   40   40     V    23  --   1.19147405E+02  2.16894704E+01  4.69399964E+00  1.24905293E+01
  41   41   41     V    23  --   1.13510182E+02  2.23453015E+01  4.49468491E+00  1.24741256E+01
  42   42   42     V    23  --   1.13088409E+02  2.19170747E+01  4.67301478E+00  1.25038464E+01
  43   43   43     V    23  --   1.17066264E+02  2.15329519E+01  4.56495322E+00  1.24621560E+01
  44   44   44     V    23  --   1.19550740E+02  2.18060623E+01  4.71910273E+00  1.24953647E+01
  45   45   45     V    23  --   1.16138915E+02  2.14967695E+01  4.53846646E+00  1.24764071E+01
  46   46   46     V    23  --   1.13073850E+02  2.20377766E+01  4.63997720E+00  1.24999787E+01
  47   47   47     V    23  --   1.15433270E+02  2.17002501E+01  4.55103539E+00  1.24765542E+01
  48   48   48     V    23  --   1.12850740E+02  2.17244166E+01  4.67663584E+00  1.24983897E+01
  49   49   49     V    23  --   1.12428511E+02  2.19445788E+01  4.57125463E+00  1.24827958E+01
  50   50   50     V    23  --   1.13657909E+02  2.20079045E+01  4.77093539E+00  1.24911791E+01
  51   51   51     Ag   47  --   1.40254068E+02  6.22177455E+01  1.17515485E+00  1.86310387E+01
  52   52   52     Ag   47  --   1.36803776E+02  4.49566719E+01  1.14585341E+00  1.86530648E+01
  53   53   53     Ag   47  --   1.50082193E+02  5.91182600E+01  9.41448952E-01  1.85440088E+01
  54   54   54     Ag   47  --   1.33018887E+02  4.56449321E+01  1.14832619E+00  1.86607191E+01
  55   55   55     Au   79  --   1.62559443E+02  7.28511467E+01  6.72920399E-01  1.86415336E+01
  56   56   56     Au   79  --   1.66312174E+02  8.12089781E+01  4.02559002E-01  1.87136032E+01
  57   57   57     Au   79  --   1.57093934E+02  7.52670904E+01  4.09717203E-01  1.87197998E+01
  58   58   58     Au   79  --   1.66016103E+02  7.67562877E+01  4.59637016E-01  1.87157270E+01
  59   59   59     Tl   81  --   2.02027827E+02  7.41949945E+01  1.67883653E+00  1.46208058E+01
  60   60   60     Tl   81  --   2.04779280E+02  8.36774273E+01  1.61078901E+00  1.46070150E+01
------------------------------------------------------------------------------------------------
  Sum                            5.38448323E+03  1.27601279E+03  2.75699685E-10  5.72000002E+02
```

critic2 took 19.8 s, reading the grids included, with 16 threads (AMD EPYC).

| Element | Valence | Mean N | Hirshfeld charge (e) | Bader charge (e) |
| --- | --- | --- | --- | --- |
| K | 9 | 8.733 | +0.267 | +0.874 |
| Tl | 15 | 14.614 | +0.386 | +0.852 |
| V | 13 | 12.486 | +0.514 | +2.260 |
| Ag | 19 | 18.622 | +0.378 | +0.786 |
| Au | 19 | 18.698 | +0.302 | +0.528 |
| O | 6 | 6.283 | -0.283 | -0.995 |

The nominal charges are oxidation states that were assumed with the composition, and not calculated, so they need not be this structure's. Against them the mean Bader charges are K +0.87 for +1 (87%), Tl +0.85 for +1 (85%), V +2.26 for +5 (45%), Ag +0.79 for +1 (79%), Au +0.53 for +1 (53%) and O -1.00 for -2 (50%).

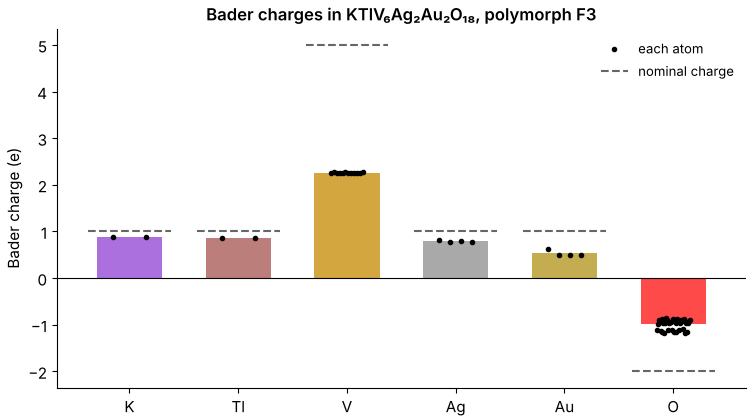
The Bader charge of each atom (dots) and each element's mean (bars), with the assumed nominal charges (dashed).

Neighbours are pairs with no third atom in the sphere that they span, and within 1.2 times either atom's nearest distance, with each distance scaled by the two covalent radii. A contact with under a fifth of the density of the densest one between the same elements is left out, as is one whose line dips twice. Along each pair's straight line the density of all electrons was interpolated, and its least value found. That lies close to the bond critical point of an unbent bond. It is low where closed shells touch, and higher where electrons are shared. Its place divides the distance into two radii.

| Pair | Distance (Å) | In the cell | Least density (e/Å³) | First radius (Å) | Second radius (Å) |
| --- | --- | --- | --- | --- | --- |
| V2–O6 | 1.622 | 1 | 1.757 | 0.84 | 0.78 |
| V6–O18 | 1.628 | 1 | 1.730 | 0.85 | 0.78 |
| V10–O30 | 1.630 | 1 | 1.718 | 0.85 | 0.78 |
| V8–O23 | 1.631 | 1 | 1.705 | 0.85 | 0.78 |
| V4–O11 | 1.634 | 1 | 1.689 | 0.85 | 0.78 |
| V3–O12 | 1.637 | 1 | 1.666 | 0.85 | 0.79 |
| V7–O24 | 1.642 | 1 | 1.644 | 0.84 | 0.80 |
| V9–O27 | 1.642 | 1 | 1.653 | 0.84 | 0.80 |
| V5–O20 | 1.643 | 1 | 1.654 | 0.85 | 0.79 |
| V11–O36 | 1.645 | 1 | 1.629 | 0.84 | 0.81 |
| V1–O3 | 1.650 | 1 | 1.613 | 0.84 | 0.81 |
| V1–O8 | 1.659 | 1 | 1.578 | 0.85 | 0.81 |
| V11–O26 | 1.664 | 1 | 1.562 | 0.85 | 0.82 |
| V3–O2 | 1.669 | 1 | 1.535 | 0.85 | 0.82 |
| V7–O14 | 1.673 | 1 | 1.519 | 0.85 | 0.82 |
| V9–O32 | 1.681 | 1 | 1.487 | 0.86 | 0.82 |
| V12–O35 | 1.702 | 1 | 1.376 | 0.87 | 0.83 |
| V5–O15 | 1.706 | 1 | 1.363 | 0.87 | 0.84 |
| V12–O28 | 1.715 | 1 | 1.347 | 0.87 | 0.84 |
| V4–O4 | 1.717 | 1 | 1.329 | 0.88 | 0.84 |
| V8–O16 | 1.719 | 1 | 1.326 | 0.88 | 0.84 |
| V10–O34 | 1.748 | 1 | 1.216 | 0.89 | 0.86 |
| V2–O10 | 1.753 | 1 | 1.195 | 0.89 | 0.86 |
| V6–O22 | 1.755 | 1 | 1.192 | 0.90 | 0.86 |
| V12–O25 | 1.816 | 1 | 0.999 | 0.93 | 0.89 |
| V6–O17 | 1.843 | 1 | 0.930 | 0.92 | 0.92 |
| V2–O17 | 1.847 | 1 | 0.922 | 0.92 | 0.92 |
| V8–O1 | 1.847 | 1 | 0.930 | 0.92 | 0.92 |
| V12–O13 | 1.847 | 1 | 0.923 | 0.92 | 0.92 |
| V8–O13 | 1.850 | 1 | 0.913 | 0.93 | 0.93 |
| V10–O29 | 1.851 | 1 | 0.922 | 0.93 | 0.93 |
| V5–O19 | 1.853 | 1 | 0.922 | 0.93 | 0.93 |
| V10–O5 | 1.853 | 1 | 0.915 | 0.93 | 0.93 |
| V4–O25 | 1.858 | 1 | 0.884 | 0.93 | 0.93 |
| V5–O7 | 1.859 | 1 | 0.902 | 0.93 | 0.93 |
| V6–O29 | 1.859 | 1 | 0.902 | 0.93 | 0.93 |
| V11–O33 | 1.867 | 1 | 0.882 | 0.93 | 0.93 |
| V7–O33 | 1.869 | 1 | 0.875 | 0.93 | 0.93 |
| V4–O1 | 1.872 | 1 | 0.869 | 0.94 | 0.94 |
| V7–O21 | 1.873 | 1 | 0.869 | 0.94 | 0.94 |
| V3–O9 | 1.878 | 1 | 0.851 | 0.94 | 0.94 |
| V9–O31 | 1.882 | 1 | 0.853 | 0.94 | 0.94 |
| V9–O19 | 1.886 | 1 | 0.837 | 0.94 | 0.94 |
| V11–O9 | 1.886 | 1 | 0.833 | 0.94 | 0.94 |
| V2–O5 | 1.888 | 1 | 0.830 | 0.94 | 0.94 |
| V3–O21 | 1.891 | 1 | 0.825 | 0.95 | 0.95 |
| V1–O31 | 1.893 | 1 | 0.828 | 0.95 | 0.95 |
| V1–O7 | 1.896 | 1 | 0.809 | 0.95 | 0.95 |
| V3–O1 | 2.094 | 1 | 0.492 | 1.03 | 1.07 |
| V7–O13 | 2.123 | 1 | 0.455 | 1.04 | 1.08 |
| V12–O33 | 2.123 | 1 | 0.462 | 1.04 | 1.08 |
| V8–O21 | 2.130 | 1 | 0.454 | 1.04 | 1.09 |
| V4–O9 | 2.131 | 1 | 0.451 | 1.04 | 1.09 |
| V9–O29 | 2.145 | 1 | 0.429 | 1.05 | 1.09 |
| V1–O5 | 2.152 | 1 | 0.423 | 1.05 | 1.10 |
| V6–O19 | 2.210 | 1 | 0.363 | 1.08 | 1.13 |
| Au2–O4 | 1.985 | 1 | 0.881 | 1.05 | 0.93 |
| Au3–O16 | 1.996 | 1 | 0.860 | 1.06 | 0.94 |
| Au4–O28 | 1.996 | 1 | 0.854 | 1.06 | 0.94 |
| Au4–O10 | 2.008 | 1 | 0.836 | 1.06 | 0.94 |
| Au2–O22 | 2.009 | 1 | 0.833 | 1.06 | 0.94 |
| Au3–O34 | 2.014 | 1 | 0.821 | 1.07 | 0.95 |
| Au1–O35 | 2.035 | 1 | 0.779 | 1.08 | 0.96 |
| Au1–O15 | 2.042 | 1 | 0.765 | 1.08 | 0.96 |
| Ag4–O24 | 2.241 | 1 | 0.410 | 1.19 | 1.05 |
| Ag2–O36 | 2.242 | 1 | 0.410 | 1.19 | 1.05 |
| Ag2–O22 | 2.297 | 1 | 0.369 | 1.19 | 1.10 |
| Ag1–O12 | 2.307 | 1 | 0.351 | 1.22 | 1.08 |
| Ag4–O10 | 2.322 | 1 | 0.350 | 1.21 | 1.11 |
| Ag1–O27 | 2.343 | 1 | 0.327 | 1.24 | 1.10 |
| Ag1–O34 | 2.368 | 1 | 0.314 | 1.23 | 1.14 |
| Ag4–O3 | 2.398 | 1 | 0.291 | 1.25 | 1.15 |
| Ag1–O23 | 2.411 | 1 | 0.278 | 1.28 | 1.13 |
| Ag2–O12 | 2.482 | 1 | 0.240 | 1.32 | 1.17 |
| Ag1–O24 | 2.525 | 1 | 0.218 | 1.34 | 1.19 |
| Ag3–O32 | 2.531 | 1 | 0.215 | 1.32 | 1.21 |
| Ag2–O15 | 2.580 | 1 | 0.201 | 1.34 | 1.24 |
| Ag4–O34 | 2.607 | 1 | 0.192 | 1.38 | 1.23 |
| Ag2–O11 | 2.614 | 1 | 0.179 | 1.39 | 1.23 |
| Ag1–O22 | 2.677 | 1 | 0.165 | 1.39 | 1.28 |
| Tl1–O11 | 2.645 | 1 | 0.204 | 1.43 | 1.22 |
| Tl2–O6 | 2.645 | 1 | 0.204 | 1.43 | 1.22 |
| Tl2–O3 | 2.661 | 1 | 0.198 | 1.44 | 1.22 |
| Tl1–O18 | 2.735 | 1 | 0.169 | 1.48 | 1.26 |
| Tl2–O23 | 2.753 | 1 | 0.166 | 1.49 | 1.27 |
| Tl1–O30 | 2.780 | 1 | 0.156 | 1.50 | 1.28 |
| Tl2–O35 | 2.805 | 1 | 0.148 | 1.51 | 1.29 |
| Tl1–O27 | 2.818 | 1 | 0.144 | 1.52 | 1.30 |
| Ag4–Au1 | 2.895 | 1 | 0.210 | 1.39 | 1.51 |
| Ag2–Au1 | 2.963 | 1 | 0.179 | 1.42 | 1.54 |
| Ag2–Au2 | 2.979 | 1 | 0.179 | 1.43 | 1.55 |
| Ag4–Au4 | 2.995 | 1 | 0.175 | 1.44 | 1.56 |
| Ag4–Au3 | 3.062 | 1 | 0.151 | 1.47 | 1.59 |
| Ag2–Au4 | 3.067 | 1 | 0.150 | 1.47 | 1.59 |
| Ag1–Au2 | 3.183 | 1 | 0.120 | 1.53 | 1.66 |
| Tl1–Au2 | 3.134 | 1 | 0.174 | 1.54 | 1.60 |
| Tl2–Au4 | 3.215 | 1 | 0.149 | 1.58 | 1.64 |
| Tl2–Au3 | 3.297 | 1 | 0.130 | 1.62 | 1.68 |
| Tl1–Au3 | 3.381 | 1 | 0.111 | 1.66 | 1.72 |
| K1–O26 | 2.645 | 1 | 0.130 | 1.35 | 1.30 |
| K2–O20 | 2.663 | 1 | 0.123 | 1.36 | 1.30 |
| K1–O8 | 2.677 | 1 | 0.121 | 1.37 | 1.31 |
| K2–O2 | 2.692 | 1 | 0.117 | 1.37 | 1.32 |
| K2–O14 | 2.720 | 1 | 0.110 | 1.39 | 1.33 |
| K2–O8 | 2.724 | 1 | 0.108 | 1.39 | 1.33 |
| K1–O2 | 2.727 | 1 | 0.108 | 1.39 | 1.34 |
| K1–O32 | 2.747 | 1 | 0.103 | 1.40 | 1.35 |
| K1–O4 | 2.812 | 1 | 0.093 | 1.43 | 1.38 |
| K2–O6 | 2.814 | 1 | 0.089 | 1.44 | 1.38 |
| K2–O16 | 2.816 | 1 | 0.090 | 1.44 | 1.38 |
| K1–O28 | 2.821 | 1 | 0.089 | 1.44 | 1.38 |
| K1–O30 | 2.823 | 1 | 0.087 | 1.44 | 1.38 |
| K2–O4 | 2.843 | 1 | 0.085 | 1.45 | 1.39 |
| K2–O18 | 2.866 | 1 | 0.079 | 1.46 | 1.40 |
| Tl1–Tl2 | 3.798 | 1 | 0.046 | 1.90 | 1.90 |
| Tl1–Ag3 | 3.793 | 1 | 0.040 | 1.93 | 1.86 |
| K2–Ag3 | 3.513 | 1 | 0.037 | 1.69 | 1.83 |
| K1–Ag3 | 3.515 | 1 | 0.037 | 1.69 | 1.83 |
| K1–K2 | 3.610 | 1 | 0.021 | 1.80 | 1.80 |

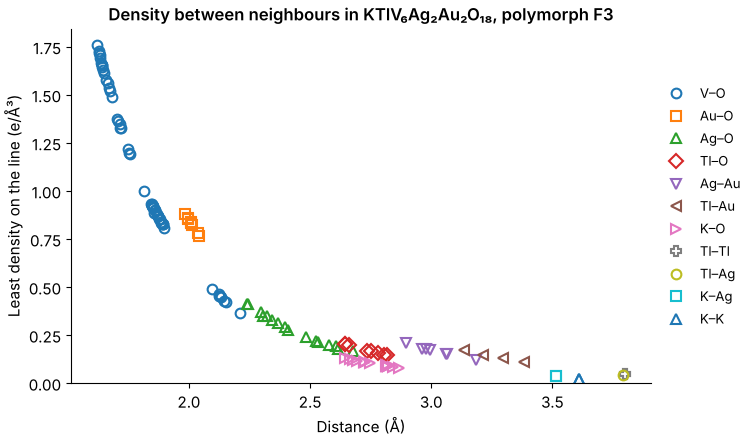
The least electron density on the straight line between each pair of neighbours, against their distance.

This is the density in e/Å³ along the densest contact of each pair of elements, against the share of the way from the first atom to the second.

| Share | V–O, 1.62 Å | Au–O, 1.99 Å | Ag–O, 2.24 Å | Tl–O, 2.65 Å | Ag–Au, 2.90 Å | Tl–Au, 3.13 Å | K–O, 2.65 Å | Tl–Tl, 3.80 Å | Tl–Ag, 3.79 Å | K–Ag, 3.52 Å | K–K, 3.61 Å |
| --- | --- | --- | --- | --- | --- | --- | --- | --- | --- | --- | --- |
| 0.15 | 25.3 | 84.8 | 22.4 | 26 | 14.8 | 16.2 | 5.03 | 8.92 | 8.97 | 3.57 | 3.43 |
| 0.20 | 13.2 | 25.3 | 14.2 | 11.4 | 7.2 | 6.28 | 3.55 | 2.76 | 2.79 | 1.87 | 1.72 |
| 0.25 | 10.1 | 12.6 | 8.07 | 5.08 | 2.95 | 2.4 | 2.24 | 0.955 | 0.963 | 0.799 | 0.711 |
| 0.30 | 6.94 | 6.76 | 4.02 | 2.26 | 1.24 | 1.02 | 1.23 | 0.386 | 0.389 | 0.318 | 0.275 |
| 0.35 | 4.44 | 3.59 | 1.96 | 1.08 | 0.574 | 0.495 | 0.631 | 0.177 | 0.176 | 0.129 | 0.107 |
| 0.40 | 2.88 | 1.98 | 1.01 | 0.562 | 0.315 | 0.28 | 0.323 | 0.0904 | 0.0889 | 0.0601 | 0.0467 |
| 0.45 | 2.08 | 1.23 | 0.587 | 0.327 | 0.223 | 0.192 | 0.181 | 0.055 | 0.0524 | 0.0391 | 0.0262 |
| 0.50 | 1.77 | 0.927 | 0.428 | 0.225 | 0.214 | 0.175 | 0.132 | 0.0456 | 0.0404 | 0.0389 | 0.0215 |
| 0.55 | 1.82 | 0.891 | 0.423 | 0.206 | 0.273 | 0.211 | 0.145 | 0.0559 | 0.0435 | 0.053 | 0.0263 |
| 0.60 | 2.15 | 1.05 | 0.54 | 0.259 | 0.429 | 0.318 | 0.219 | 0.0923 | 0.0652 | 0.0906 | 0.0469 |
| 0.65 | 2.73 | 1.42 | 0.813 | 0.406 | 0.782 | 0.561 | 0.381 | 0.18 | 0.126 | 0.181 | 0.107 |
| 0.70 | 3.61 | 2.05 | 1.33 | 0.723 | 1.59 | 1.12 | 0.71 | 0.391 | 0.288 | 0.421 | 0.275 |
| 0.75 | 4.78 | 3.03 | 2.22 | 1.37 | 3.51 | 2.49 | 1.36 | 0.958 | 0.778 | 1.13 | 0.711 |
| 0.80 | 6.2 | 4.42 | 3.65 | 2.57 | 8.04 | 6 | 2.58 | 2.76 | 2.39 | 3.35 | 1.72 |
| 0.85 | 8.45 | 6.18 | 5.63 | 4.6 | 18.9 | 14.8 | 4.62 | 8.91 | 7.67 | 9.69 | 3.43 |

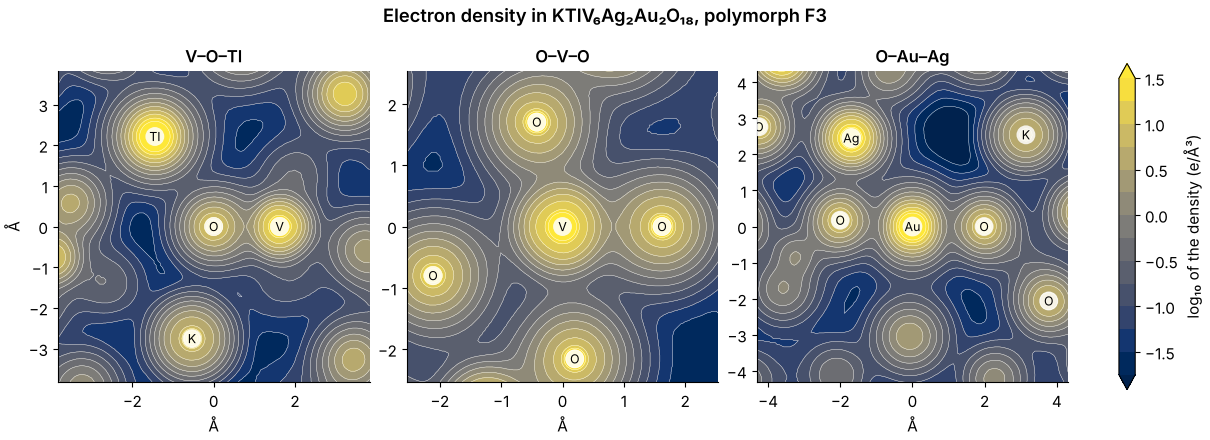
The density of all electrons in planes through V–O–Tl, O–V–O and O–Au–Ag, with contours a quarter of a decade apart. Atoms within 0.35 Å of a plane are labelled.

The electron localisation function, ELF, is near 1 where electrons pair, 0.5 in a uniform gas, and near 0 between closed shells. It was found from the smooth valence orbitals on a grid of 50×60×64 points, so it is only qualitative near a nucleus, and means nothing inside the cores. These are its values along the same lines.

| Share | V–O | Au–O | Ag–O | Tl–O | Ag–Au | Tl–Au | K–O | Tl–Tl | Tl–Ag | K–Ag | K–K |
| --- | --- | --- | --- | --- | --- | --- | --- | --- | --- | --- | --- |
| 0.25 | 0.73 | 0.60 | 0.62 | 0.16 | 0.53 | 0.26 | 0.87 | 0.39 | 0.39 | 0.83 | 0.82 |
| 0.30 | 0.72 | 0.53 | 0.56 | 0.26 | 0.40 | 0.39 | 0.85 | 0.39 | 0.39 | 0.63 | 0.61 |
| 0.35 | 0.61 | 0.42 | 0.44 | 0.36 | 0.26 | 0.38 | 0.74 | 0.31 | 0.31 | 0.24 | 0.24 |
| 0.40 | 0.46 | 0.30 | 0.28 | 0.35 | 0.15 | 0.27 | 0.43 | 0.18 | 0.17 | 0.03 | 0.03 |
| 0.45 | 0.35 | 0.20 | 0.14 | 0.22 | 0.11 | 0.17 | 0.12 | 0.06 | 0.06 | 0.01 | 0.01 |
| 0.50 | 0.34 | 0.18 | 0.10 | 0.11 | 0.12 | 0.15 | 0.04 | 0.03 | 0.02 | 0.02 | 0.00 |
| 0.55 | 0.46 | 0.29 | 0.16 | 0.10 | 0.21 | 0.22 | 0.06 | 0.06 | 0.03 | 0.04 | 0.01 |
| 0.60 | 0.64 | 0.54 | 0.37 | 0.22 | 0.31 | 0.32 | 0.29 | 0.19 | 0.06 | 0.08 | 0.03 |
| 0.65 | 0.77 | 0.76 | 0.67 | 0.52 | 0.39 | 0.38 | 0.64 | 0.32 | 0.12 | 0.14 | 0.25 |
| 0.70 | 0.79 | 0.82 | 0.82 | 0.76 | 0.48 | 0.44 | 0.80 | 0.40 | 0.21 | 0.24 | 0.63 |
| 0.75 | 0.74 | 0.80 | 0.84 | 0.84 | 0.56 | 0.51 | 0.85 | 0.39 | 0.35 | 0.39 | 0.82 |

| Pair | Mean ELF where the density is least |
| --- | --- |
| V–O | 0.27 |
| Au–O | 0.22 |
| Ag–O | 0.08 |
| Tl–O | 0.08 |
| Ag–Au | 0.08 |
| Tl–Au | 0.12 |
| K–O | 0.03 |
| Tl–Tl | 0.03 |
| Tl–Ag | 0.02 |
| K–Ag | 0.01 |
| K–K | 0.00 |

Its maxima above 0.6 that lie over 0.45 Å from every nucleus mark bonding pairs, lone pairs, or the closed outer shell of an anion or a cation. One this close to a heavy atom can lie inside its core. In a void with almost no density the function is unreliable. Those over 0.5 Å beyond the nearest atom's covalent radius aren't listed. This is the highest beside each site.

| Nearest site | ELF | Fractional position | Distance (Å) | Next nearest | Its distance (Å) |
| --- | --- | --- | --- | --- | --- |
| O4 | 0.88 | 0.980 0.683 0.750 | 0.57 | V4 | 2.04 |
| O16 | 0.88 | 0.980 0.683 0.062 | 0.55 | V8 | 2.07 |
| O28 | 0.88 | 0.000 0.683 0.391 | 0.60 | V12 | 2.16 |
| K2 | 0.88 | 0.960 0.433 0.812 | 0.67 | O20 | 2.38 |
| K1 | 0.88 | 0.000 0.517 0.562 | 0.67 | O8 | 2.27 |
| O6 | 0.88 | 0.980 0.300 0.578 | 0.61 | V2 | 2.20 |
| O18 | 0.87 | 0.980 0.300 0.938 | 0.61 | V6 | 2.22 |
| O2 | 0.87 | 0.180 0.533 0.703 | 0.61 | V3 | 2.12 |
| O30 | 0.87 | 0.980 0.283 0.250 | 0.57 | V10 | 2.20 |
| O11 | 0.87 | 0.640 0.917 0.781 | 0.60 | Ag2 | 2.13 |
| O10 | 0.87 | 0.340 0.083 0.578 | 0.61 | V2 | 2.09 |
| O26 | 0.87 | 0.180 0.550 0.375 | 0.57 | V11 | 2.05 |
| O14 | 0.87 | 0.180 0.533 0.031 | 0.57 | V7 | 2.11 |
| O27 | 0.87 | 0.680 0.167 0.172 | 0.59 | V9 | 2.08 |
| O8 | 0.87 | 0.820 0.450 0.594 | 0.57 | V1 | 2.09 |
| O1 | 0.87 | 0.720 0.600 0.828 | 0.60 | V8 | 1.97 |
| O3 | 0.87 | 0.660 0.150 0.453 | 0.60 | Tl2 | 2.15 |
| O22 | 0.87 | 0.340 0.083 0.906 | 0.59 | Ag2 | 2.03 |
| O23 | 0.86 | 0.700 0.950 0.109 | 0.61 | V8 | 2.21 |
| O34 | 0.86 | 0.340 0.083 0.234 | 0.61 | Ag1 | 2.05 |
| O19 | 0.86 | 0.440 0.350 0.016 | 0.57 | V6 | 1.64 |
| O32 | 0.86 | 0.760 0.533 0.297 | 0.62 | V12 | 1.70 |
| O35 | 0.86 | 0.720 0.933 0.406 | 0.63 | V12 | 2.09 |
| O31 | 0.86 | 0.480 0.450 0.391 | 0.61 | V11 | 1.68 |
| O7 | 0.86 | 0.440 0.350 0.688 | 0.61 | V2 | 1.65 |
| O9 | 0.86 | 0.500 0.533 0.594 | 0.59 | V1 | 1.79 |
| O20 | 0.86 | 0.840 0.467 0.969 | 0.63 | Ag3 | 2.11 |
| O15 | 0.86 | 0.640 0.150 0.844 | 0.58 | V5 | 2.07 |
| O21 | 0.86 | 0.520 0.533 0.922 | 0.63 | V5 | 1.78 |
| O5 | 0.86 | 0.380 0.333 0.500 | 0.59 | V1 | 1.57 |
| O29 | 0.86 | 0.380 0.350 0.172 | 0.59 | V9 | 1.62 |
| O13 | 0.86 | 0.620 0.650 0.156 | 0.60 | V7 | 1.56 |
| O36 | 0.86 | 0.380 0.850 0.516 | 0.58 | Ag2 | 1.98 |
| O33 | 0.86 | 0.520 0.550 0.266 | 0.56 | V9 | 1.88 |
| O24 | 0.86 | 0.340 0.833 0.156 | 0.61 | V7 | 2.14 |
| O17 | 0.86 | 0.360 0.350 0.828 | 0.58 | V5 | 1.80 |
| O12 | 0.86 | 0.380 0.850 0.859 | 0.58 | Ag1 | 1.95 |
| O25 | 0.85 | 0.640 0.633 0.484 | 0.58 | V11 | 1.73 |
| V8 | 0.82 | 0.740 0.667 0.016 | 0.47 | O16 | 1.72 |
| V11 | 0.82 | 0.440 0.567 0.422 | 0.51 | O26 | 1.64 |
| V3 | 0.82 | 0.440 0.567 0.766 | 0.51 | O2 | 1.57 |
| V5 | 0.82 | 0.560 0.400 0.891 | 0.46 | O20 | 1.67 |
| V12 | 0.82 | 0.760 0.667 0.344 | 0.49 | O28 | 1.61 |
| V9 | 0.82 | 0.520 0.333 0.188 | 0.51 | O27 | 1.65 |
| V2 | 0.82 | 0.300 0.283 0.641 | 0.47 | O10 | 1.71 |
| V1 | 0.82 | 0.520 0.333 0.516 | 0.47 | O3 | 1.61 |
| V6 | 0.82 | 0.300 0.267 0.953 | 0.49 | O22 | 1.58 |
| V4 | 0.82 | 0.680 0.700 0.688 | 0.47 | O11 | 1.58 |
| V7 | 0.82 | 0.460 0.583 0.109 | 0.52 | O33 | 1.73 |
| V10 | 0.82 | 0.240 0.333 0.312 | 0.50 | O30 | 1.58 |
| Au4 | 0.65 | 0.120 0.950 0.453 | 0.50 | O10 | 1.72 |
| Au3 | 0.64 | 0.120 0.950 0.125 | 0.52 | O34 | 1.70 |
| Au2 | 0.64 | 0.060 0.900 0.844 | 0.49 | O4 | 1.70 |
| Au1 | 0.64 | 0.720 0.083 0.672 | 0.54 | O15 | 1.77 |
| Ag4 | 0.62 | 0.460 0.017 0.406 | 0.53 | O3 | 1.88 |
| Ag1 | 0.62 | 0.460 0.033 0.078 | 0.53 | O27 | 1.84 |
| Ag2 | 0.62 | 0.340 0.983 0.719 | 0.54 | O22 | 1.98 |
| Ag3 | 0.62 | 0.960 0.483 0.188 | 0.52 | O32 | 2.03 |

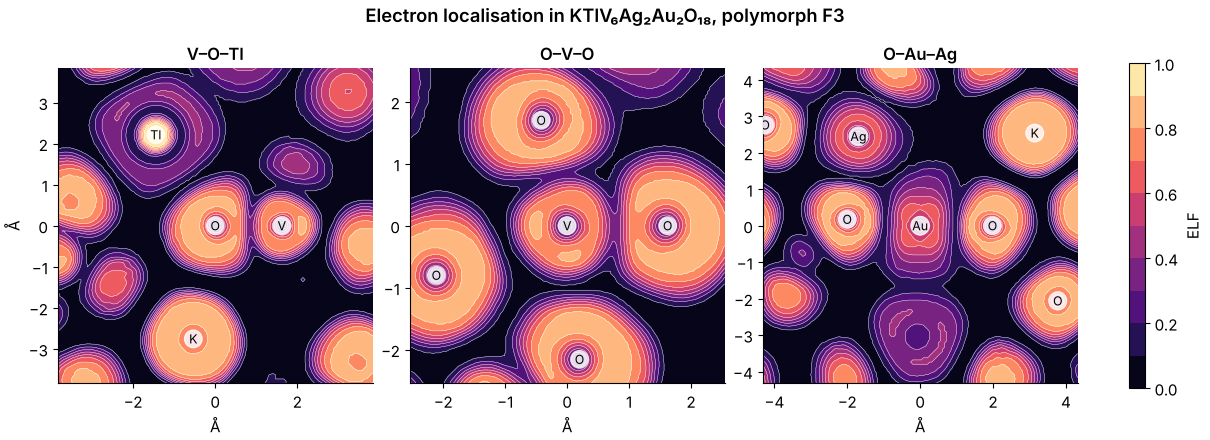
The electron localisation function of the valence electrons in planes through V–O–Tl, O–V–O and O–Au–Ag. Atoms within 0.35 Å of a plane are labelled, and values inside their cores mean nothing. Any specks or ragged edges where the density is low are numerical noise.

VASP averages an electron's electrostatic energy in the smooth density over a small sphere round each nucleus. Between atoms of one element, a lower energy tends to bind the core electrons more tightly. It isn't a core level, which also feels exchange and correlation, and the true shape of the atom's own shells inside its sphere. So calculated core levels can split by more or less. These are VASP's values in eV, with the atoms in order of atomic number.

```
 average (electrostatic) potential at core
       1-119.9610       2-119.8401       3-120.1546       4-120.4225       5-119.8964
       6-120.2225       7-119.9877       8-119.7478       9-120.1708      10-120.4734
      11-120.3178      12-120.2965      13-120.0079      14-119.8537      15-120.5853
      16-120.4360      17-119.8974      18-120.1826      19-120.0698      20-120.1406
      21-120.2153      22-120.5024      23-120.3325      24-120.3241      25-120.0635
      26-119.9561      27-120.1882      28-120.6015      29-119.9061      30-120.2083
      31-119.9798      32-119.8061      33-120.2172      34-120.4909      35-120.7130
      36-120.2204      37 -80.6118      38 -80.5448      39-103.8202      40-104.0799
      41-103.8700      42-104.0132      43-104.1429      44-104.0358      45-103.8594
      46-104.0336      47-103.8698      48-104.0371      49-103.8760      50-104.3839
      51 -93.5858      52 -93.8208      53 -93.4551      54 -93.7880      55 -94.6272
      56 -94.8719      57 -94.8652      58 -94.8584      59 -53.8530      60 -53.8884
```

| Site | Energy at the core (eV) | Below the element's mean (eV) | Madelung potential of the Bader charges (V) | Of the nominal charges (V) |
| --- | --- | --- | --- | --- |
| K1 | -80.612 | +0.03 | -9.08 | -14.17 |
| K2 | -80.545 | -0.03 | -9.28 | -14.44 |
| Tl1 | -53.853 | -0.02 | -7.47 | -15.22 |
| Tl2 | -53.888 | +0.02 | -7.38 | -14.92 |
| V1 | -103.820 | -0.18 | -25.40 | -47.84 |
| V2 | -104.080 | +0.08 | -25.28 | -51.19 |
| V3 | -103.870 | -0.13 | -25.07 | -47.12 |
| V4 | -104.013 | +0.01 | -25.00 | -50.76 |
| V5 | -104.143 | +0.14 | -25.45 | -48.44 |
| V6 | -104.036 | +0.03 | -25.43 | -51.78 |
| V7 | -103.859 | -0.14 | -25.23 | -47.84 |
| V8 | -104.034 | +0.03 | -24.95 | -51.16 |
| V9 | -103.870 | -0.13 | -25.48 | -48.70 |
| V10 | -104.037 | +0.04 | -25.02 | -51.07 |
| V11 | -103.876 | -0.13 | -25.11 | -47.23 |
| V12 | -104.384 | +0.38 | -25.50 | -51.29 |
| Ag1 | -93.586 | -0.08 | -9.71 | -18.80 |
| Ag2 | -93.821 | +0.16 | -8.89 | -17.24 |
| Ag3 | -93.455 | -0.21 | -9.52 | -16.41 |
| Ag4 | -93.788 | +0.13 | -8.81 | -16.97 |
| Au1 | -94.627 | -0.18 | -7.96 | -17.90 |
| Au2 | -94.872 | +0.07 | -6.00 | -16.08 |
| Au3 | -94.865 | +0.06 | -5.75 | -15.98 |
| Au4 | -94.858 | +0.05 | -6.07 | -15.95 |
| O1 | -119.961 | -0.22 | +15.83 | +36.39 |
| O2 | -119.840 | -0.34 | +12.85 | +30.66 |
| O3 | -120.155 | -0.02 | +11.23 | +23.96 |
| O4 | -120.422 | +0.25 | +11.53 | +23.30 |
| O5 | -119.896 | -0.28 | +15.69 | +35.90 |
| O6 | -120.222 | +0.05 | +11.33 | +23.39 |
| O7 | -119.988 | -0.19 | +16.14 | +39.09 |
| O8 | -119.748 | -0.43 | +12.13 | +29.02 |
| O9 | -120.171 | -0.01 | +16.87 | +40.77 |
| O10 | -120.473 | +0.30 | +11.89 | +23.63 |
| O11 | -120.318 | +0.14 | +11.31 | +24.03 |
| O12 | -120.296 | +0.12 | +11.39 | +24.91 |
| O13 | -120.008 | -0.17 | +15.53 | +35.41 |
| O14 | -119.854 | -0.32 | +12.20 | +29.04 |
| O15 | -120.585 | +0.41 | +11.32 | +22.99 |
| O16 | -120.436 | +0.26 | +11.22 | +22.70 |
| O17 | -119.897 | -0.28 | +15.18 | +34.88 |
| O18 | -120.183 | +0.01 | +11.08 | +22.78 |
| O19 | -120.070 | -0.11 | +15.91 | +38.52 |
| O20 | -120.141 | -0.04 | +11.37 | +27.60 |
| O21 | -120.215 | +0.04 | +16.56 | +40.18 |
| O22 | -120.502 | +0.32 | +11.68 | +22.90 |
| O23 | -120.332 | +0.16 | +11.65 | +23.47 |
| O24 | -120.324 | +0.15 | +11.51 | +24.87 |
| O25 | -120.064 | -0.11 | +15.53 | +35.57 |
| O26 | -119.956 | -0.22 | +12.32 | +29.31 |
| O27 | -120.188 | +0.01 | +11.14 | +22.95 |
| O28 | -120.602 | +0.42 | +11.12 | +22.69 |
| O29 | -119.906 | -0.27 | +15.30 | +35.33 |
| O30 | -120.208 | +0.03 | +11.59 | +23.10 |
| O31 | -119.980 | -0.20 | +16.28 | +39.71 |
| O32 | -119.806 | -0.37 | +11.87 | +27.84 |
| O33 | -120.217 | +0.04 | +16.50 | +40.13 |
| O34 | -120.491 | +0.31 | +11.89 | +23.13 |
| O35 | -120.713 | +0.54 | +11.71 | +23.24 |
| O36 | -120.220 | +0.04 | +11.59 | +25.47 |

The Madelung potentials are Ewald sums over point charges at the other nuclei. A higher one binds electrons more tightly, but it leaves out the atom's own charge and the shapes of its neighbours, so it need not follow small shifts. Their energy, E = ½ Σ qV, is -10.27 eV per atom with the Bader charges and -43.87 with the nominal ones.

## Thermal expansion and heat capacity of polymorph F3

The phonons here are calculated in the learned interatomic potential that was used for the structure search.

A harmonic crystal doesn't expand. A real one does because its frequencies change with strain, so that straining it can lower the phonons' free energy at the cost of some elastic energy. Two routes are taken. The first expands to first order about the static structure, which gives every direction. The second finds the least of the free energy over several volumes, which also gives the bulk modulus against temperature, but it keeps the static shape of the cell at each volume. Neither includes the change of frequency that the phonons' own amplitudes bring.

Polymorph F3's values are those of ordering F3-2 (P1, 60 atoms) alone. It stands for 99% of the weight at 300 K, which is its own and that of any other orderings that weren't calculated and are assigned to it. It is periodic, so disorder among the sites isn't included.

### Polymorph F3

The ordering (P1, 60 atoms) was taken from DFT and relaxed again in the learned potential, since phonons need a structure at rest in the forces that are used. Its volume went from 13.298 to 13.436 Å³ per atom, a change of 1.0%, and the furthest that an atom moved within the cell was 0.338 Å. The conventional cell is then a = 8.379, b = 10.127 and c = 10.715 Å, with α = 113.8°, β = 101.7° and γ = 92.7°.

The force constants come from moving each of the 60 atoms of the primitive cell by ±0.02 Å along three axes, in a supercell of 3180 atoms whose shortest repeat is 37.5 Å. On a mesh of 8×6×6 wave vectors, which avoids Γ, the frequencies reach 28.87 THz and average 10.56 THz. The lowest is 0.12 THz, so none on this mesh is imaginary.

The softest interpolated modes were calculated again in supercells that hold their wave vectors, which are given in the conventional cell's reciprocal axes.

| q | Atoms in the supercell | Lowest mode as interpolated (THz) | Calculated directly (THz) |
| --- | --- | --- | --- |
| (1/8, −1/8, 0) | 480 | 0.08i | 0.26 |

The mesh's modes are spread as follows, per atom of the crystal. Each mode is divided among the elements by their shares of its kinetic energy.

| Frequency (THz) | All | O | K | V | Ag | Au | Tl |
| --- | --- | --- | --- | --- | --- | --- | --- |
| 0.00 to 0.96 | 0.0531 | 0.0040 | 0.0004 | 0.0034 | 0.0188 | 0.0077 | 0.0188 |
| 0.96 to 1.92 | 0.2781 | 0.0212 | 0.0020 | 0.0143 | 0.0780 | 0.0859 | 0.0767 |
| 1.92 to 2.89 | 0.2079 | 0.0314 | 0.0162 | 0.0207 | 0.0688 | 0.0681 | 0.0027 |
| 2.89 to 3.85 | 0.1561 | 0.0602 | 0.0266 | 0.0360 | 0.0173 | 0.0153 | 0.0007 |
| 3.85 to 4.81 | 0.1796 | 0.0847 | 0.0317 | 0.0502 | 0.0072 | 0.0054 | 0.0004 |
| 4.81 to 5.77 | 0.1678 | 0.0969 | 0.0148 | 0.0496 | 0.0031 | 0.0032 | 0.0002 |
| 5.77 to 6.74 | 0.1602 | 0.1113 | 0.0032 | 0.0410 | 0.0026 | 0.0019 | 0.0002 |
| 6.74 to 7.70 | 0.2096 | 0.1538 | 0.0029 | 0.0491 | 0.0022 | 0.0016 | 0.0001 |
| 7.70 to 8.66 | 0.0983 | 0.0734 | 0.0016 | 0.0215 | 0.0009 | 0.0008 | 0.0000 |
| 8.66 to 9.62 | 0.1075 | 0.0804 | 0.0003 | 0.0253 | 0.0004 | 0.0011 | 0.0000 |
| 9.62 to 10.59 | 0.1197 | 0.0870 | 0.0001 | 0.0311 | 0.0002 | 0.0013 | 0.0000 |
| 10.59 to 11.55 | 0.1207 | 0.0933 | 0.0000 | 0.0266 | 0.0001 | 0.0006 | 0.0000 |
| 11.55 to 12.51 | 0.1557 | 0.1212 | 0.0000 | 0.0331 | 0.0001 | 0.0012 | 0.0000 |
| 12.51 to 13.47 | 0.1503 | 0.1142 | 0.0000 | 0.0345 | 0.0001 | 0.0015 | 0.0000 |
| 13.47 to 14.43 | 0.1235 | 0.0894 | 0.0000 | 0.0321 | 0.0000 | 0.0019 | 0.0000 |
| 14.43 to 15.40 | 0.1002 | 0.0733 | 0.0000 | 0.0250 | 0.0000 | 0.0018 | 0.0000 |
| 15.40 to 16.36 | 0.0253 | 0.0214 | 0.0000 | 0.0038 | 0.0000 | 0.0000 | 0.0000 |
| 16.36 to 17.32 | 0.0057 | 0.0048 | 0.0000 | 0.0008 | 0.0000 | 0.0000 | 0.0000 |
| 17.32 to 18.28 | 0.0078 | 0.0066 | 0.0000 | 0.0012 | 0.0000 | 0.0000 | 0.0000 |
| 18.28 to 19.25 | 0.0139 | 0.0117 | 0.0000 | 0.0022 | 0.0000 | 0.0000 | 0.0000 |
| 19.25 to 20.21 | 0.0354 | 0.0308 | 0.0000 | 0.0044 | 0.0000 | 0.0002 | 0.0000 |
| 20.21 to 21.17 | 0.0257 | 0.0227 | 0.0000 | 0.0029 | 0.0000 | 0.0000 | 0.0000 |
| 21.17 to 22.13 | 0.0633 | 0.0557 | 0.0000 | 0.0075 | 0.0000 | 0.0001 | 0.0000 |
| 22.13 to 23.10 | 0.0550 | 0.0477 | 0.0000 | 0.0071 | 0.0000 | 0.0002 | 0.0000 |
| 23.10 to 24.06 | 0.0615 | 0.0525 | 0.0000 | 0.0089 | 0.0000 | 0.0001 | 0.0000 |
| 24.06 to 25.02 | 0.0514 | 0.0420 | 0.0000 | 0.0093 | 0.0000 | 0.0001 | 0.0000 |
| 25.02 to 25.98 | 0.0412 | 0.0318 | 0.0000 | 0.0094 | 0.0000 | 0.0000 | 0.0000 |
| 25.98 to 26.95 | 0.0749 | 0.0591 | 0.0000 | 0.0157 | 0.0000 | 0.0000 | 0.0000 |
| 26.95 to 27.91 | 0.0957 | 0.0757 | 0.0000 | 0.0200 | 0.0000 | 0.0000 | 0.0000 |
| 27.91 to 28.87 | 0.0549 | 0.0419 | 0.0000 | 0.0130 | 0.0000 | 0.0000 | 0.0000 |

#### Heat capacity and entropy

With x = hν/kT, a mode adds k·x²eˣ/(eˣ − 1)² to the heat capacity, k[x/(eˣ − 1) − ln(1 − e⁻ˣ)] to the entropy, and hν/2 + kT ln(1 − e⁻ˣ) to the free energy. These are averaged over the mesh, and given per atom. The mean square frequency is 174.73 THz², which corresponds to a Debye temperature of (h/k)·√(5⟨ν²⟩/3) = 819 K.

| T (K) | Free energy (meV) | Energy (meV) | Entropy (k) | Cv (k) | Cv (J/(g K)) |
| --- | --- | --- | --- | --- | --- |
| 0 | 65.50 | 65.50 | 0.0000 | 0.0000 | 0.0000 |
| 30 | 65.36 | 65.83 | 0.1813 | 0.3319 | 0.0572 |
| 40 | 65.15 | 66.17 | 0.2961 | 0.4710 | 0.0812 |
| 50 | 64.85 | 66.63 | 0.4153 | 0.6014 | 0.1037 |
| 75 | 63.63 | 68.26 | 0.7168 | 0.8995 | 0.1551 |
| 100 | 61.76 | 70.48 | 1.0123 | 1.1615 | 0.2003 |
| 125 | 59.27 | 73.24 | 1.2965 | 1.3885 | 0.2394 |
| 150 | 56.19 | 76.44 | 1.5673 | 1.5829 | 0.2729 |
| 200 | 48.34 | 83.96 | 2.0672 | 1.8921 | 0.3262 |
| 250 | 38.45 | 92.64 | 2.5154 | 2.1222 | 0.3659 |
| 300 | 26.72 | 102.17 | 2.9184 | 2.2957 | 0.3958 |
| 350 | 13.35 | 112.36 | 3.2826 | 2.4277 | 0.4185 |
| 400 | −1.52 | 123.05 | 3.6137 | 2.5289 | 0.4360 |
| 450 | −17.75 | 134.12 | 3.9163 | 2.6074 | 0.4495 |
| 500 | −35.23 | 145.49 | 4.1943 | 2.6689 | 0.4601 |
| 600 | −73.56 | 168.90 | 4.6893 | 2.7570 | 0.4753 |
| 700 | −115.86 | 192.92 | 5.1189 | 2.8151 | 0.4853 |
| 800 | −161.64 | 217.36 | 5.4976 | 2.8551 | 0.4922 |
| 900 | −210.49 | 242.09 | 5.8356 | 2.8836 | 0.4971 |
| 1000 | −262.12 | 267.04 | 6.1406 | 2.9046 | 0.5008 |

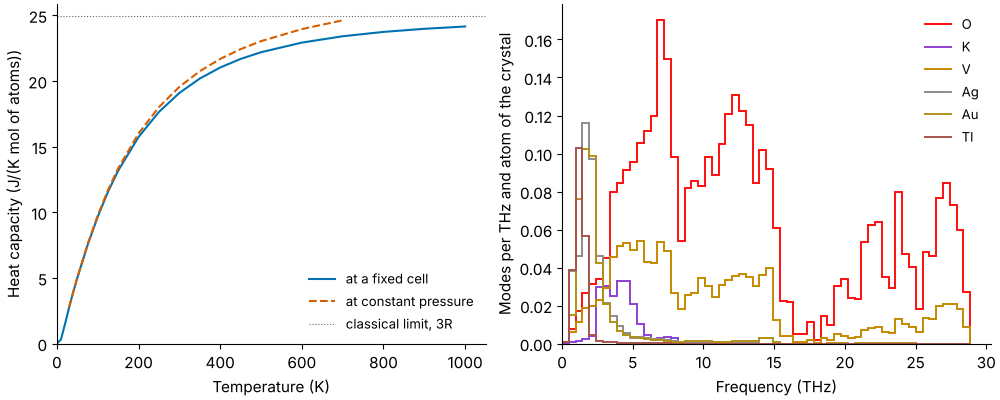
The lattice's heat capacity in F3 (left), and the density of the phonons from which it comes, divided among the elements by their shares of each mode's kinetic energy (right). The curve at constant pressure ends before the strain from warming passes 1.7% in the mean or 3% in one direction.

#### Stiffness

The cell was strained by ±0.6% in each of the six Voigt directions, with shears as engineering strains, and its atoms were relaxed each time. x, y and z are the Cartesian axes in which the conventional cell's unit vectors are a = (1.000, 0.000, 0.000), b = (−0.046, 0.999, 0.000), c = (−0.203, −0.414, 0.888). Stresses are in GPa, and positive in tension.

| Strain | xx | yy | zz | yz | xz | xy | Energy (meV/atom) | Largest shift (Å) |
| --- | --- | --- | --- | --- | --- | --- | --- | --- |
| +xx | 0.388 | 0.313 | 0.306 | 0.024 | 0.003 | 0.055 | 0.102 | 0.127 |
| −xx | −0.474 | −0.352 | −0.356 | −0.014 | 0.024 | −0.053 | 0.119 | 0.049 |
| +yy | 0.321 | 0.533 | 0.426 | 0.008 | −0.008 | 0.108 | 0.135 | 0.039 |
| −yy | −0.352 | −0.576 | −0.456 | −0.009 | 0.021 | −0.105 | 0.145 | 0.025 |
| +zz | 0.312 | 0.423 | 0.984 | −0.087 | −0.063 | 0.111 | 0.248 | 0.068 |
| −zz | −0.357 | −0.457 | −1.028 | 0.090 | 0.078 | −0.113 | 0.259 | 0.027 |
| +yz | 0.008 | 0.003 | −0.095 | 0.210 | 0.038 | −0.003 | 0.054 | 0.017 |
| −yz | −0.030 | −0.017 | 0.078 | −0.216 | −0.023 | 0.005 | 0.054 | 0.037 |
| +xz | −0.024 | −0.023 | −0.079 | 0.032 | 0.137 | 0.009 | 0.036 | 0.019 |
| −xz | 0.001 | 0.009 | 0.065 | −0.034 | −0.122 | −0.007 | 0.029 | 0.034 |
| +xy | 0.047 | 0.103 | 0.109 | −0.004 | 0.012 | 0.178 | 0.045 | 0.016 |
| −xy | −0.066 | −0.114 | −0.120 | 0.004 | 0.002 | −0.174 | 0.043 | 0.016 |

Each column of the stiffness is the difference between two such stresses over 0.012. So C₁₁ = (0.388 − (−0.474))/0.012 = 71.8 GPa. Making the matrix symmetric and giving it the relaxed structure's symmetry changes no entry by more than 0.4 GPa.

| C (GPa) | xx | yy | zz | yz | xz | xy |
| --- | --- | --- | --- | --- | --- | --- |
| xx | 71.8 | 55.8 | 55.4 | 3.2 | −1.9 | 9.2 |
| yy | 55.8 | 92.5 | 73.4 | 1.6 | −2.5 | 17.9 |
| zz | 55.4 | 73.4 | 167.7 | −14.6 | −11.9 | 18.9 |
| yz | 3.2 | 1.6 | −14.6 | 35.6 | 5.3 | −0.7 |
| xz | −1.9 | −2.5 | −11.9 | 5.3 | 21.6 | 1.1 |
| xy | 9.2 | 17.9 | 18.9 | −0.7 | 1.1 | 29.3 |

Its least eigenvalue is 18.7 GPa, so it resists every strain. Its inverse is the compliance S, and one over the sum of S's upper left nine entries is the static bulk modulus under even pressure, 60.6 GPa.

#### Grüneisen parameters

The force constants were calculated again in each of the twelve strained cells. A mode with eigenvector e and angular frequency ω then has γᵢ = −⟨e|∂D/∂εᵢ|e⟩/(2ω²) = −∂ln ω/∂εᵢ, where D is the dynamical matrix, and its volume parameter is the mean of γ along x, y and z. The optical modes at Γ are these. Modes within 0.005 THz share their mean. No separate long-range electric term is added to the phonons, so the splitting of longitudinal from transverse optical modes is missing at Γ and rough near it.

| Mode | THz | Mostly | γ xx | γ yy | γ zz | γ volume |
| --- | --- | --- | --- | --- | --- | --- |
| 4 | 0.78 | Ag 87% | 25.27 | 21.50 | 29.85 | 25.54 |
| 5 | 0.95 | Tl 79% | 4.49 | 5.35 | 1.79 | 3.88 |
| 6 | 1.00 | Tl 64% | 3.77 | 1.73 | 3.52 | 3.01 |
| 7 | 1.06 | Au 39% | 2.05 | 2.80 | 0.97 | 1.94 |
| 8 | 1.21 | Tl 43% | 5.61 | 1.25 | 4.84 | 3.90 |
| 9 | 1.24 | Tl 69% | 6.32 | 2.96 | 3.31 | 4.20 |
| 10 | 1.36 | Tl 42% | 2.69 | 2.42 | 3.14 | 2.75 |
| 11 | 1.41 | Tl 47% | 2.40 | 1.64 | 2.51 | 2.19 |
| 12 | 1.48 | Ag 43% | 2.26 | 3.58 | 0.09 | 1.98 |
| 13 | 1.55 | Tl 58% | 1.77 | 2.46 | 3.45 | 2.56 |
| 14 | 1.61 | Au 39% | 2.35 | 2.29 | 3.05 | 2.56 |
| 15 | 1.64 | Ag 41% | 1.46 | 3.89 | 1.24 | 2.20 |
| 16 | 1.69 | Ag 71% | −1.50 | 5.67 | 3.00 | 2.39 |
| 17 | 1.78 | Au 43% | 1.01 | 2.25 | 0.87 | 1.38 |
| 18 | 1.81 | Au 38% | 2.77 | 4.33 | 2.23 | 3.11 |
| 19 | 1.86 | Ag 63% | 1.71 | 5.64 | −0.11 | 2.41 |
| 20 | 1.91 | Ag 40% | 2.57 | 2.43 | 0.40 | 1.80 |
| 21 | 1.95 | Au 44% | 1.44 | 2.89 | 0.61 | 1.65 |
| 22 | 2.02 | Ag 54% | 0.94 | 3.13 | 1.48 | 1.85 |
| 23 | 2.08 | Ag 50% | 0.82 | 3.09 | 0.49 | 1.47 |
| 24 | 2.14 | Au 40% | 1.14 | 2.75 | 0.83 | 1.57 |
| 25 | 2.23 | Ag 48% | 1.14 | 1.64 | 0.86 | 1.21 |
| 26 | 2.25 | Au 45% | 1.63 | 0.84 | −0.17 | 0.77 |
| 27 | 2.31 | Au 53% | 1.15 | 1.21 | 0.32 | 0.89 |
| 28 | 2.34 | Au 48% | 0.39 | 0.58 | −0.51 | 0.15 |
| 29 | 2.45 | Au 48% | 1.01 | 0.91 | 0.72 | 0.88 |
| 30 | 2.53 | O 33% | 1.51 | 0.63 | −0.48 | 0.55 |
| 31 | 2.74 | Ag 39% | 1.90 | 1.16 | 0.79 | 1.28 |
| 32 | 2.83 | K 44% | 1.12 | 2.05 | 1.25 | 1.48 |
| 33 | 2.86 | K 33% | 0.82 | 2.19 | 0.96 | 1.32 |
| 34 | 2.99 | V 43% | 0.98 | 3.00 | 2.33 | 2.10 |
| 35 | 3.12 | K 45% | 1.08 | 2.34 | 1.94 | 1.79 |
| 36 | 3.18 | O 38% | 1.39 | 2.16 | 0.69 | 1.41 |
| 37 | 3.29 | K 33% | 1.36 | 1.89 | 2.67 | 1.97 |
| 38 | 3.47 | O 49% | 1.48 | 1.80 | 0.05 | 1.11 |
| 39 | 3.54 | O 42% | 1.64 | 2.12 | 2.17 | 1.98 |
| 40 | 3.65 | O 42% | 1.03 | 3.18 | 1.80 | 2.00 |
| 41 | 3.74 | K 42% | 1.64 | 1.87 | 1.52 | 1.68 |
| 42 | 3.83 | O 55% | 0.98 | 3.61 | 1.32 | 1.97 |
| 43 | 3.99 | O 54% | 0.98 | 2.33 | 0.45 | 1.25 |
| 44 | 4.04 | O 54% | 1.08 | 2.01 | 0.21 | 1.10 |
| 45 | 4.07 | O 55% | 1.47 | 2.09 | 0.80 | 1.45 |
| 46 | 4.21 | O 35% | 1.51 | 2.23 | 1.35 | 1.70 |
| 47 | 4.26 | O 54% | 0.82 | 2.66 | 1.25 | 1.58 |
| 48 | 4.29 | O 48% | 1.56 | 2.14 | 1.53 | 1.74 |
| 49 | 4.43 | O 43% | 1.06 | 1.42 | 0.98 | 1.15 |
| 50 | 4.52 | O 39% | 1.97 | 1.99 | 1.66 | 1.87 |
| 51 | 4.58 | O 48% | 1.21 | 1.82 | 0.85 | 1.29 |
| 52 | 4.69 | O 41% | 2.30 | 1.37 | 1.26 | 1.64 |
| 53 | 4.75 | O 65% | 1.38 | 1.53 | 0.03 | 0.98 |
| 54 | 4.84 | O 55% | 1.61 | 2.56 | 0.83 | 1.66 |
| 55 | 4.89 | O 48% | 1.61 | 1.52 | 1.05 | 1.39 |
| 56 | 4.99 | O 58% | 1.54 | 1.48 | 0.99 | 1.34 |
| 57 | 5.01 | O 62% | 1.15 | 2.25 | −0.10 | 1.10 |
| 58 | 5.16 | K 44% | 1.78 | 1.93 | 1.59 | 1.77 |
| 59 | 5.46 | O 57% | 0.88 | 1.21 | 0.36 | 0.82 |
| 60 | 5.48 | V 54% | 0.82 | 1.63 | 1.71 | 1.39 |
| 61 | 5.55 | O 65% | 1.23 | 1.65 | 0.39 | 1.09 |
| 62 | 5.69 | O 63% | 0.75 | 1.04 | 0.60 | 0.80 |
| 63 | 5.71 | O 64% | 1.16 | 1.64 | 0.86 | 1.22 |
| 64 | 5.81 | O 65% | 1.16 | 1.30 | 1.12 | 1.19 |
| 65 | 5.92 | O 73% | 0.44 | 1.03 | −0.50 | 0.33 |
| 66 | 5.97 | O 66% | 0.85 | 1.16 | 0.62 | 0.87 |
| 67 | 6.15 | O 68% | 1.12 | 0.72 | 0.71 | 0.85 |
| 68 | 6.33 | O 71% | 0.41 | 0.52 | −0.11 | 0.27 |
| 69 | 6.41 | O 79% | 0.55 | 0.55 | 0.60 | 0.56 |
| 70 | 6.50 | O 70% | 0.70 | 1.07 | 0.74 | 0.83 |
| 71 | 6.57 | O 68% | 0.92 | 0.67 | 0.33 | 0.64 |
| 72 | 6.62 | O 75% | 1.15 | 1.11 | 0.74 | 1.00 |
| 73 | 6.72 | O 72% | 0.62 | 0.95 | 0.57 | 0.71 |
| 74 | 6.80 | O 72% | 0.58 | 0.76 | 0.14 | 0.49 |
| 75 | 6.91 | O 79% | 0.82 | 0.87 | 0.43 | 0.71 |
| 76 | 7.00 | O 64% | 1.16 | 0.81 | 0.74 | 0.90 |
| 77 | 7.03 | O 77% | 0.68 | 0.46 | 0.40 | 0.51 |
| 78 | 7.09 | O 76% | 0.71 | 0.70 | 0.14 | 0.52 |
| 79 | 7.18 | O 86% | 0.57 | 0.68 | 0.73 | 0.66 |
| 80 | 7.23 | O 75% | 0.78 | 0.76 | 0.74 | 0.76 |
| 81 | 7.29 | O 70% | 0.81 | 0.50 | 0.31 | 0.54 |
| 82 | 7.37 | O 83% | 0.58 | 0.65 | 0.39 | 0.54 |
| 83 | 7.51 | O 70% | 0.48 | 0.67 | 0.75 | 0.63 |
| 84 | 7.55 | O 71% | 1.70 | 0.58 | 0.30 | 0.86 |
| 85 | 7.62 | O 76% | 0.63 | 0.78 | 1.19 | 0.87 |
| 86 | 7.78 | O 77% | 0.90 | 0.96 | 1.15 | 1.00 |
| 87 | 7.84 | O 73% | 2.06 | 0.48 | 0.82 | 1.12 |
| 88 | 7.93 | O 69% | 0.72 | 0.69 | 1.35 | 0.92 |
| 89 | 8.09 | O 75% | 0.39 | 0.59 | 1.57 | 0.85 |
| 90 | 8.42 | O 83% | 0.94 | 0.29 | 0.69 | 0.64 |
| 91 | 8.44 | O 78% | 0.73 | 0.35 | 1.16 | 0.75 |
| 92 | 8.61 | O 76% | 0.32 | 0.80 | 0.75 | 0.62 |
| 93 | 8.71 | O 83% | 0.81 | 0.30 | 0.26 | 0.46 |
| 94 | 9.07 | O 82% | 0.30 | 0.31 | 0.41 | 0.34 |
| 95 | 9.09 | O 85% | 0.55 | 0.63 | 1.42 | 0.87 |
| 96 | 9.22 | O 80% | 0.61 | −0.03 | 0.20 | 0.26 |
| 97 | 9.47 | O 69% | 0.48 | 0.23 | 0.81 | 0.51 |
| 98 | 9.55 | O 73% | 0.34 | 0.21 | 0.88 | 0.47 |
| 99 | 9.68 | O 78% | 0.33 | 0.47 | 0.41 | 0.40 |
| 100 | 9.99 | O 72% | 0.40 | 0.60 | 0.63 | 0.55 |
| 101 | 10.09 | O 69% | 0.38 | 0.45 | 0.67 | 0.50 |
| 102 | 10.29 | O 87% | 0.36 | 0.22 | 0.08 | 0.22 |
| 103 | 10.38 | O 84% | 0.34 | 0.52 | 0.25 | 0.37 |
| 104 | 10.63 | O 91% | 0.24 | 0.55 | 0.03 | 0.27 |
| 105 | 10.81 | O 86% | 0.29 | 0.52 | 0.31 | 0.37 |
| 106 | 10.96 | O 91% | 0.39 | 0.61 | 0.10 | 0.37 |
| 107 | 11.16 | O 84% | 0.56 | 0.63 | 0.78 | 0.65 |
| 108 | 11.24 | O 73% | 0.42 | 0.65 | 1.07 | 0.71 |
| 109 | 11.32 | O 79% | 0.58 | 0.74 | 0.87 | 0.73 |
| 110 | 11.45 | O 85% | 0.44 | 0.65 | 0.35 | 0.48 |
| 111 | 11.56 | O 75% | 0.41 | 0.58 | 0.64 | 0.55 |
| 112 | 11.60 | O 79% | 0.52 | 0.63 | 0.71 | 0.62 |
| 113 | 11.75 | O 77% | 0.38 | 0.55 | 0.82 | 0.58 |
| 114 | 11.82 | O 76% | 0.33 | 0.73 | 0.31 | 0.46 |
| 115 | 11.99 | V 52% | 0.39 | 0.54 | 1.53 | 0.82 |
| 116 | 12.07 | O 72% | 0.36 | 0.42 | 0.50 | 0.43 |
| 117 | 12.10 | O 76% | 0.37 | 0.46 | 0.83 | 0.55 |
| 118 | 12.27 | O 66% | 0.32 | 0.40 | 0.54 | 0.42 |
| 119 | 12.37 | O 57% | 0.33 | 0.36 | 0.68 | 0.46 |
| 120 | 12.41 | O 65% | 0.36 | 0.52 | 1.05 | 0.65 |
| 121 | 12.50 | O 72% | 0.39 | 0.36 | 0.50 | 0.42 |
| 122 | 12.59 | O 63% | 0.36 | 0.50 | 0.72 | 0.53 |
| 123 | 12.62 | O 64% | 0.44 | 0.38 | 0.94 | 0.59 |
| 124 | 12.67 | O 54% | 0.30 | 0.42 | 0.93 | 0.55 |
| 125 | 12.74 | O 65% | 0.24 | 0.38 | 0.52 | 0.38 |
| 126 | 13.03 | O 76% | 0.31 | 0.57 | 0.62 | 0.50 |
| 127 | 13.06 | O 81% | 0.34 | 0.47 | 0.62 | 0.48 |
| 128 | 13.12 | O 72% | 0.32 | 0.31 | 0.79 | 0.47 |
| 129 | 13.22 | O 66% | 0.18 | 0.43 | 0.41 | 0.34 |
| 130 | 13.39 | O 69% | 0.48 | 0.38 | 0.50 | 0.45 |
| 131 | 13.49 | O 71% | 0.29 | 0.51 | 0.41 | 0.40 |
| 132 | 13.51 | O 74% | 0.46 | 0.52 | 0.44 | 0.47 |
| 133 | 13.81 | O 79% | 0.52 | 0.36 | −0.10 | 0.26 |
| 134 | 13.93 | O 73% | 0.48 | 0.50 | 1.00 | 0.66 |
| 135 | 14.07 | O 74% | 0.59 | 0.55 | 0.72 | 0.62 |
| 136 | 14.21 | O 75% | 0.72 | 0.77 | 1.01 | 0.83 |
| 137 | 14.27 | O 84% | 0.48 | 0.76 | 0.68 | 0.64 |
| 138 | 14.37 | O 72% | 0.59 | 0.84 | 0.96 | 0.80 |
| 139 | 14.45 | O 81% | 0.56 | 0.65 | 0.94 | 0.72 |
| 140 | 14.62 | O 83% | 0.53 | 0.80 | 1.01 | 0.78 |
| 141 | 14.72 | O 83% | 0.89 | 1.13 | 2.17 | 1.40 |
| 142 | 14.81 | O 84% | 0.79 | 0.94 | 1.77 | 1.17 |
| 143 | 14.86 | O 80% | 0.64 | 0.70 | 0.45 | 0.60 |
| 144 | 15.16 | O 81% | 0.35 | 0.45 | 0.56 | 0.46 |
| 145 | 15.72 | O 87% | 0.86 | 1.34 | 3.17 | 1.79 |
| 146 | 15.98 | O 83% | 0.45 | 0.42 | 0.64 | 0.50 |
| 147 | 19.50 | O 85% | 0.51 | 0.98 | 2.12 | 1.20 |
| 148 | 19.73 | O 87% | 0.56 | 0.76 | 2.00 | 1.11 |
| 149 | 20.01 | O 94% | 0.50 | 0.83 | 2.21 | 1.18 |
| 150 | 21.04 | O 87% | 0.55 | 0.74 | 1.98 | 1.09 |
| 151 | 21.27 | O 87% | 0.58 | 0.79 | 2.15 | 1.18 |
| 152 | 21.42 | O 86% | 0.55 | 0.72 | 1.82 | 1.03 |
| 153 | 21.73 | O 89% | 0.57 | 0.71 | 2.11 | 1.13 |
| 154 | 21.89 | O 89% | 0.32 | 0.68 | 1.87 | 0.96 |
| 155 | 22.10 | O 86% | 0.43 | 0.60 | 0.92 | 0.65 |
| 156 | 22.40 | O 88% | 0.39 | 0.57 | 1.73 | 0.90 |
| 157 | 22.59 | O 86% | 0.66 | 0.64 | 1.59 | 0.97 |
| 158 | 23.17 | O 81% | 0.57 | 0.42 | 0.98 | 0.66 |
| 159 | 23.69 | O 87% | 0.37 | 0.57 | 1.28 | 0.74 |
| 160 | 23.75 | O 84% | 0.49 | 0.24 | 1.04 | 0.59 |
| 161 | 23.99 | O 88% | 0.48 | 0.46 | 1.15 | 0.69 |
| 162 | 24.19 | O 83% | 0.19 | 0.16 | 0.70 | 0.35 |
| 163 | 24.39 | O 82% | 0.37 | 0.26 | 0.74 | 0.46 |
| 164 | 24.77 | O 82% | 0.28 | 0.29 | 0.77 | 0.45 |
| 165 | 25.29 | O 74% | 0.27 | 0.24 | 0.52 | 0.35 |
| 166 | 25.83 | O 77% | 0.22 | 0.26 | 0.61 | 0.36 |
| 167 | 26.09 | O 79% | 0.16 | 0.17 | 0.58 | 0.30 |
| 168 | 26.18 | O 75% | 0.21 | 0.23 | 0.55 | 0.33 |
| 169 | 26.38 | O 81% | 0.18 | 0.19 | 0.39 | 0.26 |
| 170 | 26.58 | O 82% | 0.05 | 0.25 | 0.24 | 0.18 |
| 171 | 26.66 | O 80% | −0.07 | 0.05 | 0.21 | 0.06 |
| 172 | 26.87 | O 75% | 0.14 | 0.11 | 0.37 | 0.21 |
| 173 | 27.12 | O 82% | 0.13 | −0.05 | 0.23 | 0.10 |
| 174 | 27.37 | O 81% | 0.16 | 0.06 | 0.30 | 0.17 |
| 175 | 27.47 | O 78% | 0.05 | −0.02 | 0.18 | 0.07 |
| 176 | 27.60 | O 78% | 0.01 | −0.04 | 0.15 | 0.04 |
| 177 | 27.75 | O 78% | 0.08 | 0.07 | 0.23 | 0.13 |
| 178 | 27.96 | O 78% | −0.03 | 0.01 | 0.18 | 0.05 |
| 179 | 28.26 | O 76% | −0.07 | 0.06 | 0.15 | 0.05 |
| 180 | 28.48 | O 76% | 0.02 | 0.00 | 0.14 | 0.05 |

Over the whole mesh, with the branches numbered by frequency at each wave vector:

| Branch | Range (THz) | Mean γ | Its standard deviation | Heat capacity at 300 K (k) | Mostly |
| --- | --- | --- | --- | --- | --- |
| 1 | 0.12 to 0.73 | 29.05 | 11.09 | 0.999 | Ag 66% |
| 2 | 0.24 to 0.88 | 6.56 | 5.90 | 0.999 | Tl 47% |
| 3 | 0.49 to 0.99 | 5.62 | 6.39 | 0.998 | Tl 43% |
| 4 | 0.79 to 1.05 | 3.35 | 2.97 | 0.998 | Tl 53% |
| 5 | 0.94 to 1.12 | 2.53 | 0.78 | 0.998 | Tl 46% |
| 6 | 1.00 to 1.22 | 2.36 | 0.58 | 0.997 | Tl 36% |
| 7 | 1.06 to 1.25 | 2.53 | 0.54 | 0.997 | Tl 34% |
| 8 | 1.19 to 1.31 | 2.72 | 0.53 | 0.997 | Tl 37% |
| 9 | 1.24 to 1.38 | 2.65 | 0.49 | 0.996 | Tl 39% |
| 10 | 1.32 to 1.43 | 2.48 | 0.42 | 0.996 | Tl 44% |
| 11 | 1.38 to 1.49 | 2.45 | 0.36 | 0.996 | Tl 39% |
| 12 | 1.45 to 1.53 | 2.46 | 0.36 | 0.995 | Tl 42% |
| 13 | 1.50 to 1.59 | 2.39 | 0.37 | 0.995 | Tl 36% |
| 14 | 1.54 to 1.64 | 2.12 | 0.51 | 0.995 | Au 32% |
| 15 | 1.61 to 1.69 | 1.99 | 0.51 | 0.994 | Ag 38% |
| 16 | 1.66 to 1.75 | 2.15 | 0.36 | 0.994 | Ag 45% |
| 17 | 1.71 to 1.80 | 1.94 | 0.34 | 0.993 | Ag 44% |
| 18 | 1.76 to 1.84 | 1.92 | 0.29 | 0.993 | Ag 47% |
| 19 | 1.81 to 1.90 | 1.92 | 0.27 | 0.993 | Ag 48% |
| 20 | 1.84 to 1.97 | 1.80 | 0.33 | 0.992 | Ag 41% |
| 21 | 1.90 to 2.02 | 1.75 | 0.41 | 0.992 | Ag 40% |
| 22 | 1.97 to 2.07 | 1.66 | 0.31 | 0.991 | Ag 42% |
| 23 | 2.02 to 2.13 | 1.56 | 0.31 | 0.991 | Ag 43% |
| 24 | 2.08 to 2.18 | 1.44 | 0.34 | 0.990 | Ag 42% |
| 25 | 2.16 to 2.24 | 1.06 | 0.27 | 0.990 | Ag 40% |
| 26 | 2.21 to 2.34 | 1.01 | 0.30 | 0.989 | Au 44% |
| 27 | 2.25 to 2.47 | 1.01 | 0.25 | 0.988 | Au 43% |
| 28 | 2.33 to 2.53 | 1.20 | 0.36 | 0.987 | Au 33% |
| 29 | 2.44 to 2.63 | 1.05 | 0.25 | 0.986 | Ag 34% |
| 30 | 2.55 to 2.73 | 1.16 | 0.27 | 0.985 | Ag 28% |
| 31 | 2.67 to 2.81 | 1.41 | 0.26 | 0.984 | K 26% |
| 32 | 2.75 to 2.88 | 1.42 | 0.22 | 0.983 | K 30% |
| 33 | 2.85 to 2.98 | 1.30 | 0.32 | 0.982 | O 23% |
| 34 | 2.91 to 3.07 | 1.45 | 0.33 | 0.981 | O 24% |
| 35 | 2.98 to 3.17 | 1.45 | 0.23 | 0.980 | K 28% |
| 36 | 3.06 to 3.36 | 1.49 | 0.36 | 0.978 | O 39% |
| 37 | 3.21 to 3.47 | 1.56 | 0.25 | 0.976 | O 43% |
| 38 | 3.34 to 3.60 | 1.42 | 0.28 | 0.975 | O 45% |
| 39 | 3.49 to 3.69 | 1.50 | 0.29 | 0.973 | O 44% |
| 40 | 3.57 to 3.76 | 1.67 | 0.28 | 0.972 | O 46% |
| 41 | 3.65 to 3.82 | 1.65 | 0.29 | 0.971 | O 45% |
| 42 | 3.75 to 3.90 | 1.62 | 0.22 | 0.969 | O 46% |
| 43 | 3.82 to 4.00 | 1.59 | 0.23 | 0.968 | O 45% |
| 44 | 3.88 to 4.12 | 1.64 | 0.28 | 0.966 | O 48% |
| 45 | 4.01 to 4.18 | 1.63 | 0.22 | 0.965 | O 46% |
| 46 | 4.09 to 4.28 | 1.77 | 0.26 | 0.963 | O 41% |
| 47 | 4.20 to 4.35 | 1.56 | 0.24 | 0.962 | O 47% |
| 48 | 4.29 to 4.45 | 1.55 | 0.29 | 0.960 | O 48% |
| 49 | 4.36 to 4.57 | 1.63 | 0.34 | 0.959 | O 47% |
| 50 | 4.44 to 4.64 | 1.49 | 0.23 | 0.957 | O 49% |
| 51 | 4.53 to 4.70 | 1.44 | 0.19 | 0.955 | O 48% |
| 52 | 4.65 to 4.82 | 1.34 | 0.25 | 0.954 | O 51% |
| 53 | 4.73 to 4.95 | 1.29 | 0.16 | 0.952 | O 51% |
| 54 | 4.80 to 5.05 | 1.25 | 0.18 | 0.950 | O 55% |
| 55 | 4.87 to 5.09 | 1.18 | 0.19 | 0.949 | O 58% |
| 56 | 4.94 to 5.17 | 1.18 | 0.15 | 0.947 | O 58% |
| 57 | 5.02 to 5.27 | 1.19 | 0.17 | 0.945 | O 54% |
| 58 | 5.14 to 5.37 | 1.18 | 0.22 | 0.943 | O 53% |
| 59 | 5.27 to 5.47 | 1.02 | 0.14 | 0.940 | O 56% |
| 60 | 5.43 to 5.61 | 0.97 | 0.20 | 0.938 | O 60% |
| 61 | 5.52 to 5.72 | 1.00 | 0.21 | 0.936 | O 61% |
| 62 | 5.60 to 5.78 | 0.97 | 0.16 | 0.934 | O 62% |
| 63 | 5.68 to 5.88 | 0.89 | 0.16 | 0.932 | O 66% |
| 64 | 5.77 to 5.95 | 0.88 | 0.15 | 0.930 | O 65% |
| 65 | 5.85 to 6.02 | 0.79 | 0.16 | 0.928 | O 68% |
| 66 | 5.95 to 6.15 | 0.75 | 0.14 | 0.925 | O 69% |
| 67 | 6.04 to 6.27 | 0.70 | 0.17 | 0.923 | O 69% |
| 68 | 6.16 to 6.39 | 0.61 | 0.12 | 0.920 | O 70% |
| 69 | 6.31 to 6.48 | 0.69 | 0.11 | 0.917 | O 70% |
| 70 | 6.42 to 6.55 | 0.72 | 0.09 | 0.915 | O 69% |
| 71 | 6.54 to 6.66 | 0.77 | 0.12 | 0.912 | O 72% |
| 72 | 6.61 to 6.74 | 0.75 | 0.12 | 0.910 | O 73% |
| 73 | 6.70 to 6.82 | 0.73 | 0.11 | 0.908 | O 74% |
| 74 | 6.74 to 6.89 | 0.73 | 0.12 | 0.906 | O 73% |
| 75 | 6.85 to 6.94 | 0.74 | 0.11 | 0.905 | O 75% |
| 76 | 6.91 to 7.04 | 0.72 | 0.09 | 0.902 | O 74% |
| 77 | 6.99 to 7.12 | 0.74 | 0.11 | 0.900 | O 72% |
| 78 | 7.06 to 7.20 | 0.74 | 0.11 | 0.898 | O 73% |
| 79 | 7.14 to 7.25 | 0.75 | 0.10 | 0.896 | O 75% |
| 80 | 7.21 to 7.37 | 0.72 | 0.09 | 0.894 | O 76% |
| 81 | 7.30 to 7.44 | 0.78 | 0.10 | 0.892 | O 73% |
| 82 | 7.37 to 7.52 | 0.81 | 0.09 | 0.889 | O 73% |
| 83 | 7.48 to 7.60 | 0.75 | 0.07 | 0.887 | O 71% |
| 84 | 7.52 to 7.66 | 0.79 | 0.09 | 0.885 | O 72% |
| 85 | 7.59 to 7.74 | 0.75 | 0.09 | 0.883 | O 73% |
| 86 | 7.71 to 7.82 | 0.88 | 0.10 | 0.881 | O 77% |
| 87 | 7.76 to 7.92 | 0.98 | 0.13 | 0.879 | O 76% |
| 88 | 7.86 to 7.98 | 0.81 | 0.10 | 0.876 | O 76% |
| 89 | 8.08 to 8.40 | 0.80 | 0.09 | 0.868 | O 71% |
| 90 | 8.26 to 8.57 | 0.70 | 0.07 | 0.862 | O 73% |
| 91 | 8.47 to 8.80 | 0.62 | 0.12 | 0.855 | O 74% |
| 92 | 8.63 to 8.95 | 0.57 | 0.12 | 0.851 | O 72% |
| 93 | 8.71 to 9.10 | 0.63 | 0.17 | 0.847 | O 72% |
| 94 | 8.93 to 9.28 | 0.58 | 0.10 | 0.841 | O 79% |
| 95 | 9.11 to 9.34 | 0.61 | 0.06 | 0.836 | O 79% |
| 96 | 9.22 to 9.50 | 0.55 | 0.24 | 0.832 | O 77% |
| 97 | 9.39 to 9.66 | 0.53 | 0.13 | 0.828 | O 71% |
| 98 | 9.60 to 9.74 | 0.54 | 0.12 | 0.822 | O 67% |
| 99 | 9.68 to 9.90 | 0.45 | 0.07 | 0.818 | O 70% |
| 100 | 9.83 to 10.05 | 0.48 | 0.09 | 0.814 | O 71% |
| 101 | 9.98 to 10.18 | 0.48 | 0.05 | 0.808 | O 70% |
| 102 | 10.09 to 10.33 | 0.34 | 0.09 | 0.804 | O 80% |
| 103 | 10.18 to 10.47 | 0.44 | 0.08 | 0.801 | O 76% |
| 104 | 10.29 to 10.62 | 0.38 | 0.09 | 0.795 | O 77% |
| 105 | 10.45 to 10.82 | 0.44 | 0.15 | 0.790 | O 79% |
| 106 | 10.53 to 10.96 | 0.43 | 0.10 | 0.785 | O 77% |
| 107 | 10.66 to 11.15 | 0.55 | 0.14 | 0.780 | O 76% |
| 108 | 10.82 to 11.26 | 0.53 | 0.17 | 0.776 | O 74% |
| 109 | 10.89 to 11.32 | 0.52 | 0.13 | 0.771 | O 79% |
| 110 | 11.17 to 11.51 | 0.40 | 0.11 | 0.766 | O 76% |
| 111 | 11.24 to 11.58 | 0.54 | 0.11 | 0.763 | O 76% |
| 112 | 11.37 to 11.71 | 0.55 | 0.10 | 0.759 | O 76% |
| 113 | 11.52 to 11.83 | 0.59 | 0.07 | 0.755 | O 79% |
| 114 | 11.64 to 11.92 | 0.52 | 0.10 | 0.751 | O 78% |
| 115 | 11.71 to 11.99 | 0.48 | 0.10 | 0.748 | O 75% |
| 116 | 11.82 to 12.07 | 0.44 | 0.11 | 0.745 | O 79% |
| 117 | 11.97 to 12.14 | 0.45 | 0.06 | 0.740 | O 81% |
| 118 | 12.07 to 12.27 | 0.44 | 0.04 | 0.736 | O 76% |
| 119 | 12.20 to 12.35 | 0.44 | 0.03 | 0.733 | O 77% |
| 120 | 12.28 to 12.44 | 0.43 | 0.07 | 0.729 | O 79% |
| 121 | 12.39 to 12.55 | 0.46 | 0.06 | 0.725 | O 79% |
| 122 | 12.53 to 12.68 | 0.43 | 0.08 | 0.721 | O 77% |
| 123 | 12.60 to 12.75 | 0.50 | 0.10 | 0.718 | O 74% |
| 124 | 12.68 to 12.91 | 0.48 | 0.09 | 0.713 | O 76% |
| 125 | 12.80 to 12.99 | 0.41 | 0.07 | 0.709 | O 77% |
| 126 | 12.90 to 13.04 | 0.37 | 0.08 | 0.706 | O 81% |
| 127 | 13.03 to 13.14 | 0.39 | 0.07 | 0.703 | O 81% |
| 128 | 13.12 to 13.29 | 0.37 | 0.05 | 0.698 | O 75% |
| 129 | 13.18 to 13.38 | 0.42 | 0.11 | 0.695 | O 72% |
| 130 | 13.34 to 13.50 | 0.51 | 0.14 | 0.690 | O 68% |
| 131 | 13.48 to 13.62 | 0.45 | 0.07 | 0.686 | O 75% |
| 132 | 13.54 to 13.74 | 0.51 | 0.09 | 0.682 | O 71% |
| 133 | 13.72 to 13.86 | 0.47 | 0.13 | 0.677 | O 72% |
| 134 | 13.91 to 14.11 | 0.62 | 0.04 | 0.669 | O 78% |
| 135 | 14.03 to 14.23 | 0.53 | 0.13 | 0.665 | O 74% |
| 136 | 14.20 to 14.45 | 0.75 | 0.09 | 0.658 | O 70% |
| 137 | 14.24 to 14.54 | 0.74 | 0.11 | 0.655 | O 70% |
| 138 | 14.35 to 14.61 | 0.76 | 0.09 | 0.652 | O 62% |
| 139 | 14.40 to 14.70 | 0.73 | 0.13 | 0.649 | O 65% |
| 140 | 14.57 to 14.74 | 0.86 | 0.14 | 0.646 | O 69% |
| 141 | 14.70 to 14.98 | 0.80 | 0.17 | 0.639 | O 77% |
| 142 | 14.87 to 15.07 | 0.84 | 0.39 | 0.634 | O 80% |
| 143 | 15.01 to 15.25 | 0.63 | 0.15 | 0.626 | O 82% |
| 144 | 15.21 to 15.82 | 0.64 | 0.26 | 0.612 | O 84% |
| 145 | 15.84 to 17.59 | 1.54 | 0.29 | 0.576 | O 85% |
| 146 | 15.97 to 19.21 | 1.29 | 0.39 | 0.544 | O 84% |
| 147 | 18.44 to 19.73 | 1.30 | 0.11 | 0.480 | O 85% |
| 148 | 19.44 to 20.20 | 1.11 | 0.10 | 0.463 | O 86% |
| 149 | 19.74 to 20.53 | 1.16 | 0.07 | 0.449 | O 91% |
| 150 | 20.35 to 21.15 | 1.11 | 0.07 | 0.428 | O 88% |
| 151 | 21.06 to 21.54 | 1.05 | 0.05 | 0.413 | O 88% |
| 152 | 21.43 to 21.81 | 1.03 | 0.06 | 0.402 | O 88% |
| 153 | 21.64 to 22.03 | 1.05 | 0.05 | 0.395 | O 87% |
| 154 | 21.88 to 22.19 | 1.00 | 0.05 | 0.389 | O 89% |
| 155 | 22.15 to 22.46 | 0.90 | 0.10 | 0.379 | O 88% |
| 156 | 22.37 to 22.63 | 0.88 | 0.10 | 0.374 | O 87% |
| 157 | 22.57 to 23.00 | 0.78 | 0.11 | 0.367 | O 86% |
| 158 | 22.96 to 23.42 | 0.66 | 0.09 | 0.354 | O 84% |
| 159 | 23.48 to 23.74 | 0.67 | 0.05 | 0.342 | O 86% |
| 160 | 23.69 to 23.91 | 0.66 | 0.07 | 0.337 | O 86% |
| 161 | 23.90 to 24.09 | 0.57 | 0.11 | 0.331 | O 85% |
| 162 | 24.10 to 24.38 | 0.42 | 0.07 | 0.324 | O 81% |
| 163 | 24.38 to 24.73 | 0.48 | 0.05 | 0.317 | O 82% |
| 164 | 24.63 to 24.97 | 0.47 | 0.02 | 0.309 | O 82% |
| 165 | 25.21 to 25.64 | 0.35 | 0.02 | 0.293 | O 76% |
| 166 | 25.66 to 25.87 | 0.40 | 0.02 | 0.285 | O 78% |
| 167 | 25.83 to 26.16 | 0.27 | 0.02 | 0.279 | O 79% |
| 168 | 26.22 to 26.45 | 0.29 | 0.04 | 0.270 | O 77% |
| 169 | 26.39 to 26.54 | 0.25 | 0.05 | 0.267 | O 80% |
| 170 | 26.56 to 26.75 | 0.14 | 0.05 | 0.263 | O 80% |
| 171 | 26.65 to 26.99 | 0.19 | 0.05 | 0.259 | O 78% |
| 172 | 26.90 to 27.11 | 0.11 | 0.03 | 0.253 | O 81% |
| 173 | 27.09 to 27.31 | 0.13 | 0.03 | 0.250 | O 80% |
| 174 | 27.35 to 27.44 | 0.12 | 0.04 | 0.246 | O 80% |
| 175 | 27.40 to 27.61 | 0.07 | 0.04 | 0.244 | O 78% |
| 176 | 27.44 to 27.83 | 0.10 | 0.03 | 0.241 | O 77% |
| 177 | 27.74 to 27.98 | 0.10 | 0.03 | 0.236 | O 77% |
| 178 | 27.94 to 28.18 | 0.08 | 0.02 | 0.232 | O 77% |
| 179 | 28.19 to 28.42 | 0.05 | 0.03 | 0.227 | O 76% |
| 180 | 28.44 to 28.87 | 0.04 | 0.02 | 0.220 | O 76% |

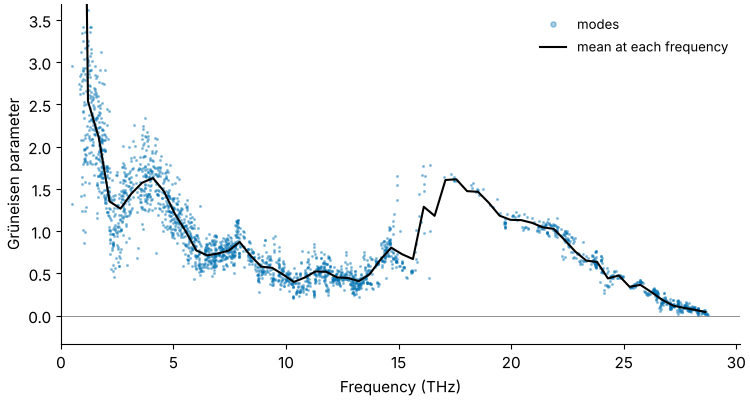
The volume Grüneisen parameters of 2,500 modes of F3 picked at random from the mesh, of which 21 lie outside the plot. A positive one softens as the crystal swells. Modes with a negative one hold 0.0% of the heat capacity at 300 K.

#### Expansion to first order

Warming at a fixed cell builds up a thermal pressure, positive in compression, whose slope with temperature is Σ c·γᵢ/V over the modes, where c is a mode's heat capacity. Letting the cell yield turns that into α = S·Σ c·γ/V. At 300 K, Cv = 2.2957 k per atom and V = 13.436 Å³ per atom, so Cv/V = 2.3589 MPa/K.

| Direction | γ, weighted by heat capacity | Thermal pressure's slope (MPa/K) | α (10⁻⁶/K) |
| --- | --- | --- | --- |
| xx | 1.286 | 3.033 | 19.88 |
| yy | 1.534 | 3.617 | 30.51 |
| zz | 1.218 | 2.873 | 0.62 |
| yz | 0.316 | 0.745 | 19.58 |
| xz | −0.140 | −0.331 | −13.26 |
| xy | 0.010 | 0.024 | −23.55 |

The first three add up to a volume coefficient of 51.0×10⁻⁶/K, and the shears are engineering strains. The tensor's principal values are −2.8, 12.3, 41.5×10⁻⁶/K. Zero-point motion alone swells the static cell by 0.65% in volume. The heat capacity at constant pressure adds T·V·α·C·α, which is 0.0557 k per atom at 300 K.

| T (K) | γ = αBV/Cv | α along a (10⁻⁶/K) | along b | along c | α volume | Volume over the static one (%) | Cp (J/(K mol of atoms)) |
| --- | --- | --- | --- | --- | --- | --- | --- |
| 30 | 3.648 | 11.55 | 10.65 | 2.57 | 20.52 | 0.684 | 2.767 |
| 40 | 3.116 | 12.50 | 14.67 | 2.11 | 24.88 | 0.707 | 3.931 |
| 50 | 2.784 | 13.18 | 17.92 | 1.52 | 28.39 | 0.734 | 5.024 |
| 75 | 2.284 | 14.67 | 23.38 | 0.19 | 34.82 | 0.813 | 7.533 |
| 100 | 1.987 | 15.95 | 26.41 | −0.66 | 39.13 | 0.906 | 9.750 |
| 125 | 1.792 | 16.96 | 28.21 | −1.10 | 42.19 | 1.008 | 11.680 |
| 150 | 1.657 | 17.74 | 29.35 | −1.26 | 44.46 | 1.117 | 13.341 |
| 200 | 1.484 | 18.80 | 30.62 | −1.11 | 47.60 | 1.347 | 16.004 |
| 250 | 1.379 | 19.45 | 31.25 | −0.69 | 49.62 | 1.591 | 18.013 |
| 300 | 1.311 | 19.88 | 31.58 | −0.25 | 51.01 | 1.842 | 19.551 |
| 350 | 1.263 | 20.18 | 31.76 | 0.14 | 51.99 | 2.100 | 20.744 |
| 400 | 1.229 | 20.39 | 31.87 | 0.47 | 52.70 | 2.362 | 21.680 |
| 450 | 1.204 | 20.55 | 31.94 | 0.73 | 53.24 | 2.627 | 22.427 |
| 500 | 1.186 | 20.67 | 31.99 | 0.95 | 53.64 | 2.894 | 23.033 |
| 600 | 1.160 | 20.83 | 32.04 | 1.27 | 54.21 | 3.434 | 23.952 |
| 700 | 1.143 | 20.93 | 32.07 | 1.48 | 54.57 | 3.978 | 24.620 |

Under 30 K the mesh is too coarse for the few modes that count. By 800 K the strain from warming has passed 1.7% in the mean or 3% in one direction, and a theory of first order gives no value.

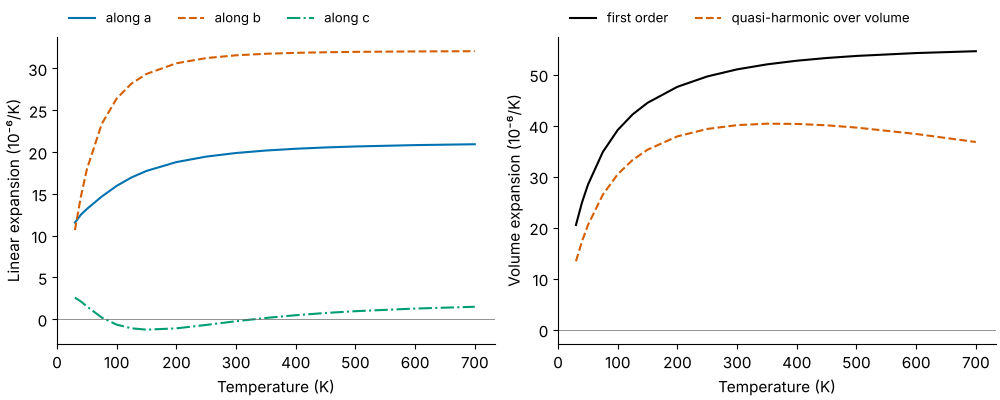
The coefficients of thermal expansion of F3, along the conventional cell's axes to first order (left) and of its volume (right). The first-order curves end before the strain from warming passes 1.7% in the mean or 3% in one direction. The quasi-harmonic curve ends where its least free energy leaves the volumes in the fit, or at 1,000 K.

#### The quasi-harmonic approximation over volume

At each of these volumes the cell's shape and the atoms were relaxed in the static potential, and the phonons were calculated again. Energies are in meV per atom, the static one being measured from the static minimum.

| Change (%) | Volume (Å³/atom) | Static energy | Static pressure (GPa) | Lowest mode (THz) | Mean (THz) | Phonons' free energy at 0 K | 300 K | 600 K | 900 K | In the fit |
| --- | --- | --- | --- | --- | --- | --- | --- | --- | --- | --- |
| −3.5 | 12.966 | 3.59 | 2.566 | 0.19 | 10.775 | 66.84 | 29.93 | −67.67 | −201.83 | yes |
| −2.0 | 13.168 | 1.12 | 1.374 | 0.18 | 10.680 | 66.25 | 28.63 | −70.03 | −205.29 | yes |
| −1.0 | 13.302 | 0.27 | 0.656 | 0.16 | 10.619 | 65.87 | 27.73 | −71.68 | −207.71 | yes |
| 0.0 | 13.436 | 0.00 | 0.000 | 0.13 | 10.559 | 65.51 | 26.73 | −73.55 | −210.49 | yes |
| 1.0 | 13.571 | 0.24 | −0.557 | 0.13 | 10.511 | 65.21 | 25.96 | −74.98 | −212.58 | yes |
| 2.0 | 13.705 | 0.79 | −0.888 | 0.13 | 10.487 | 65.06 | 25.58 | −75.66 | −213.58 | yes |
| 3.5 | 13.907 | 2.32 | −1.542 | 0.09 | 10.423 | 64.66 | 24.59 | −77.51 | −216.31 | yes |
| 5.0 | 14.108 | 4.63 | −2.107 | 0.08i | 10.365 | 64.30 | 23.51 | −79.53 | −219.30 | no |
| 7.0 | 14.377 | 8.61 | −2.575 | 0.15i | 10.317 | 64.00 | 22.41 | −81.68 | −222.52 | no |
| 9.5 | 14.713 | 14.47 | −3.024 | 0.22i | 10.261 | 63.66 | 21.07 | −84.33 | −226.49 | no |

Modes that are imaginary or under 0.1 THz are left out of the sums, and take their entropy with them. So the fit uses the longest run of volumes round the static one in which a real lowest mode keeps a third of its frequency, the share that is left out changes by under 0.05%, the cell relaxed, and the results lie on smooth curves.

The static energy is fitted by a third-order Birch–Murnaghan curve, which gives the calculated pressures within 0.11 GPa, and the phonons' free energy by a parabola, which misses it at 300 K by at most 0.147 meV per atom. Their sum F is least at the equilibrium volume. There B = V·∂²F/∂V², α = (∂s/∂V)/B with s the entropy, and Cp = Cv + T·V·B·α².

| T (K) | Volume (Å³/atom) | B (GPa) | α volume (10⁻⁶/K) | The same to first order | Cp (J/(K mol of atoms)) |
| --- | --- | --- | --- | --- | --- |
| 0 | 13.5291 | 55.2 | 0.0 | 0.0 | 0.000 |
| 50 | 13.5359 | 54.9 | 20.5 | 28.4 | 5.045 |
| 75 | 13.5439 | 54.7 | 26.5 | 34.8 | 7.544 |
| 100 | 13.5538 | 54.4 | 30.5 | 39.1 | 9.743 |
| 125 | 13.5646 | 54.2 | 33.3 | 42.2 | 11.652 |
| 150 | 13.5762 | 53.9 | 35.3 | 44.5 | 13.290 |
| 200 | 13.6011 | 53.4 | 37.9 | 47.6 | 15.905 |
| 250 | 13.6274 | 52.9 | 39.3 | 49.6 | 17.860 |
| 300 | 13.6547 | 52.4 | 40.1 | 51.0 | 19.340 |
| 350 | 13.6822 | 52.0 | 40.4 | 52.0 | 20.471 |
| 400 | 13.7097 | 51.7 | 40.3 | 52.7 | 21.343 |
| 450 | 13.7372 | 51.4 | 40.0 | 53.2 | 22.022 |
| 500 | 13.7647 | 51.1 | 39.6 | 53.6 | 22.556 |
| 600 | 13.8186 | 50.8 | 38.3 | 54.2 | 23.324 |
| 700 | 13.8705 | 50.7 | 36.8 | 54.6 | 23.830 |

By 800 K the least free energy has left the volumes in the fit, and no value is given.

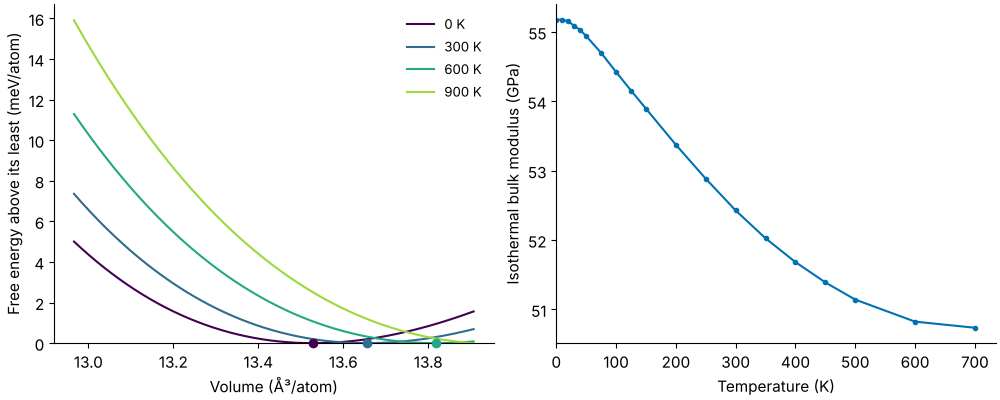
The fitted quasi-harmonic free energy of F3 against volume, each curve measured from its own lowest value, with a dot on each minimum that lies inside the range (left). The bulk modulus is the curvature at the minimum (right).

#### Error bars

A repeat of F3 in a supercell of 1200 atoms had atoms that moved by 0.31 Å under one sign of the xx strain and 0.08 Å under the other, and so fell into another minimum, so it gives no value, and the results are sensitive to those settings.

The potential was tested against r²SCAN+rVV10 in a cell of 60 atoms of F3, at rest and with every atom moved at random by about 0.06 Å along each axis, one way and then the opposite way. The part of the forces that changes sign is harmonic, and the part that keeps its sign is anharmonic.

| Part | DFT's rms force (eV/Å) | The potential's over DFT's, by least squares | Rms miss |
| --- | --- | --- | --- |
| Harmonic | 1.2225 | 1.01 | 4% |
| Anharmonic | 0.2452 | 1.00 | 6% |

Scaling each set of constants to match DFT gives a further row. The expansion goes as the cubic constants over the square of the harmonic ones, γ as their plain ratio, B as the harmonic ones, and the entropy as −1.5R times their logarithm.

| Value | Source | Arithmetic | Change |
| --- | --- | --- | --- |
| Volume expansion, first order (10⁻⁶/K) | the two theories | 40.08 − 51.01 | −10.93 |
| Volume expansion, first order (10⁻⁶/K) | the potential against DFT | 51.01 × (1.01²/1.00 − 1) | 1.03 |
| Volume expansion, quasi-harmonic over volume (10⁻⁶/K) | the two theories | 51.01 − 40.08 | 10.93 |
| Volume expansion, quasi-harmonic over volume (10⁻⁶/K) | the potential against DFT | 40.08 × (1.01²/1.00 − 1) | 0.81 |
| Grüneisen parameter, αBV/Cv | the two theories | −10.93 × 0.0257, which is BV/Cv in 10⁶ K | −0.28 |
| Grüneisen parameter, αBV/Cv | the potential against DFT | 1.31 × (1.01/1.00 − 1) | 0.01 |
| Cp (J/(K mol of atoms)) | the expansion's bar | 2 × 10.98/56.61 × 0.46, which is Cp − Cv; 56.61 is the sum of the principal expansions without their signs | 0.18 |
| Vibrational entropy (J/(K mol of atoms)) | the potential against DFT | 1.5R × ln 1.01 | 0.12 |
| Static bulk modulus (GPa) | the potential against DFT | 60.61 × (1/1.01 − 1) | −0.60 |
| Bulk modulus, quasi-harmonic over volume (GPa) | the potential against DFT | 52.43 × (1/1.01 − 1) | −0.52 |

A value's bar is the root of the sum of the squares of its changes, and at least one in the last place that is printed.

### The polymorph's values

| At 300 K | Value | Error bar | The bar covers |
| --- | --- | --- | --- |
| Volume expansion, first order (10⁻⁶/K) | 51.0 | ±11.0 | the two theories; the potential against DFT |
| Volume expansion, quasi-harmonic over volume (10⁻⁶/K) | 40.1 | ±11.0 | the two theories; the potential against DFT |
| Grüneisen parameter, αBV/Cv | 1.31 | ±0.28 | the two theories; the potential against DFT |
| Cp (J/(K mol of atoms)) | 19.55 | ±0.18 | the expansion's bar |
| Vibrational entropy (J/(K mol of atoms)) | 24.26 | ±0.12 | the potential against DFT |
| Static bulk modulus (GPa) | 60.6 | ±0.6 | the potential against DFT |
| Bulk modulus, quasi-harmonic over volume (GPa) | 52.4 | ±0.5 | the potential against DFT |
| Cp (J/(g K)) | 0.405 | ±0.004 | the expansion's bar |
| Debye temperature of the hot limit, from the mean square frequency (K) | 819 | not calculated | nothing |

The linear expansion of F3 at 300 K, to first order and in 10⁻⁶/K, is:

| Run | Along a | Along b | Along c | Least principal value | Middle | Greatest |
| --- | --- | --- | --- | --- | --- | --- |
| Main | 19.9 | 31.6 | −0.3 | −2.8 | 12.3 | 41.5 |

As a test, six supercells were drawn from the harmonic phonons' own distribution of displacements, with zero-point motion. This is the rms force that the harmonic constants miss in them, as a share of the whole, at the first of 100, 300 and 600 K where it passes 40%. The test's supercell is smaller than the phonons', and has harmonic constants of its own. A large share need not shift an element's mean frequency much.

| T (K) | All atoms of F3 | O | K | V | Ag | Au | Tl |
| --- | --- | --- | --- | --- | --- | --- | --- |
| 300 | 25% | 24% | 28% | 24% | 48% | 30% | 39% |

No bar covers anharmonicity beyond the quasi-harmonic level or the functional's error. The test against DFT enters only as overall ratios of the forces in a fixed cell, and strains nothing, so the potential's error can be far over these bars, most of all in the bulk modulus. A repeat of F3 in a supercell of 1200 atoms had atoms that moved by 0.31 Å under one sign of the xx strain and 0.08 Å under the other, and so fell into another minimum, so it gives no value, and the results are sensitive to those settings. For these phonons DFT's structure of F3 was relaxed afresh in the learned potential, which changed it by 1.0% in volume and up to 0.34 Å in an atom's place. The phonons are those of the result, which can differ from the search's structure too. With the force constants interpolated between the supercell's own wave vectors, F3 has imaginary modes down to 0.08i THz, which are left out of any sum that meets them. At q = (1/8, −1/8, 0) in the conventional cell's reciprocal axes, interpolation gives 0.08i THz, and a supercell that holds that wave vector gives 0.26 THz. So that mode is an artefact of the interpolation. For Ag in F3 48% of the rms force isn't harmonic at 300 K, so that element's motion is rough from there. No separate long-range electric term is added to the phonons, so the splitting of longitudinal from transverse optical modes is missing at Γ and rough near it. Values above room temperature assume that the phase survives.



Further known sources of error: the form of the fit or interpolation.

## Powder patterns and thermal motion of polymorph F3

DFT here is VASP in r²SCAN+rVV10.

The phonons here are calculated in the learned interatomic potential that was used for the structure search.

A powder pattern is how a laboratory would recognise the phase. The lines' places follow from the cell by Bragg's law, λ = 2d sin θ, and their strengths from the structure factor F = Σ f·exp(−2π² g·U·g)·exp(2πi g·r), summed over the atoms. Here g is the reciprocal vector of length 1/d, r an atom's place, U its tensor of mean square displacements, and f its scattering strength. For X-rays f starts at the atomic number and falls with sin θ/λ, and for neutrons it's a fixed length, which doesn't grow with the atomic number. Both come from standard tables for neutral, natural atoms. The wavelength is set to λ = 1.5406 Å (copper Kα₁) throughout.

Polymorph F3's values are those of ordering F3-2 (P1, 60 atoms) alone. It stands for 99% of the weight at 300 K, which is its own and that of any other orderings that weren't calculated and are assigned to it. It is periodic, so disorder among the sites isn't included.

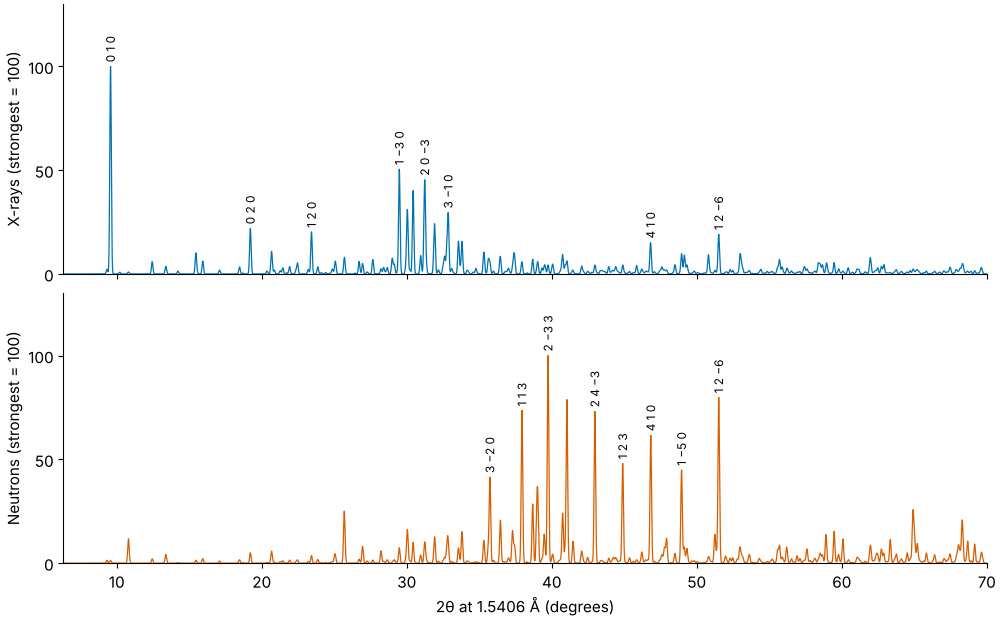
The calculated powder pattern of F3, for X-rays (top) and neutrons (bottom). Lines are given a full width of 0.12°, and some strong peaks are labelled, in the conventional cell of F3, by the reflection that adds the most at their top.

### Polymorph F3

DFT's static cell, in P1, has a = 8.385, b = 10.070 and c = 10.633 Å, with α = 113.7°, β = 101.6° and γ = 92.4°. The thermal strain comes from the learned potential's phonons in twelve strained cells. To first order it is the elastic compliance times Σ E·γ/V, where E is a mode's energy with its zero-point part, γ its Grüneisen tensor and V the volume. At 300 K that gives 0.69%, 0.97% and 0.17% along a, b and c. The cell then has a = 8.442, b = 10.168 and c = 10.651 Å, with α = 113.4°, β = 101.8° and γ = 92.7°, which is 1.9% larger in volume. The fractional coordinates are left as DFT's.

#### Thermal motion

An atom of mass m has U = Σ E·e·e*/(m·ω²), averaged over the mesh's wave vectors and summed over the branches, where E is a mode's energy with its zero-point part and e the atom's part of its eigenvector. These come from the learned potential's harmonic phonons, on a mesh of 8×6×6. A finite mesh misses a little of the longest waves' motion. At 300 K the distinct sites have the following, in Å², with B = 8π²U for the mean.

| Element and Wyckoff letter | x | y | z | Least U | Middle | Greatest | Mean U | B |
| --- | --- | --- | --- | --- | --- | --- | --- | --- |
| O a | 0.6905 | 0.6550 | 0.8372 | 0.0053 | 0.0096 | 0.0132 | 0.0094 | 0.74 |
| O a | 0.2498 | 0.5170 | 0.7134 | 0.0080 | 0.0114 | 0.0140 | 0.0111 | 0.88 |
| O a | 0.6069 | 0.1879 | 0.4625 | 0.0095 | 0.0145 | 0.0193 | 0.0144 | 1.14 |
| O a | 0.9491 | 0.7319 | 0.7469 | 0.0073 | 0.0153 | 0.0189 | 0.0138 | 1.09 |
| O a | 0.3084 | 0.3158 | 0.4775 | 0.0056 | 0.0100 | 0.0144 | 0.0100 | 0.79 |
| O a | 0.0461 | 0.2774 | 0.5835 | 0.0086 | 0.0143 | 0.0212 | 0.0147 | 1.16 |
| O a | 0.5131 | 0.3744 | 0.7028 | 0.0053 | 0.0097 | 0.0142 | 0.0097 | 0.77 |
| O a | 0.7565 | 0.4598 | 0.6027 | 0.0080 | 0.0112 | 0.0164 | 0.0119 | 0.94 |
| O a | 0.4932 | 0.5965 | 0.6127 | 0.0051 | 0.0085 | 0.0123 | 0.0087 | 0.68 |
| O a | 0.2713 | 0.0963 | 0.5565 | 0.0079 | 0.0151 | 0.0185 | 0.0138 | 1.09 |
| O a | 0.6846 | 0.8718 | 0.7593 | 0.0093 | 0.0127 | 0.0170 | 0.0130 | 1.03 |
| O a | 0.3951 | 0.7903 | 0.8393 | 0.0098 | 0.0158 | 0.0177 | 0.0144 | 1.14 |
| O a | 0.6887 | 0.6811 | 0.1779 | 0.0053 | 0.0104 | 0.0152 | 0.0103 | 0.81 |
| O a | 0.2445 | 0.5254 | 0.0553 | 0.0096 | 0.0127 | 0.0170 | 0.0131 | 1.03 |
| O a | 0.6208 | 0.1794 | 0.8067 | 0.0096 | 0.0162 | 0.0224 | 0.0161 | 1.27 |
| O a | 0.9469 | 0.7314 | 0.0734 | 0.0074 | 0.0148 | 0.0196 | 0.0140 | 1.10 |
| O a | 0.2982 | 0.3111 | 0.8107 | 0.0053 | 0.0115 | 0.0185 | 0.0118 | 0.93 |
| O a | 0.0477 | 0.2806 | 0.9385 | 0.0092 | 0.0154 | 0.0329 | 0.0192 | 1.51 |
| O a | 0.5072 | 0.3752 | 0.0310 | 0.0052 | 0.0087 | 0.0168 | 0.0103 | 0.81 |
| O a | 0.7623 | 0.4535 | 0.9488 | 0.0087 | 0.0140 | 0.0179 | 0.0135 | 1.07 |
| O a | 0.4966 | 0.5948 | 0.9496 | 0.0051 | 0.0091 | 0.0138 | 0.0093 | 0.74 |
| O a | 0.2707 | 0.0944 | 0.8950 | 0.0080 | 0.0141 | 0.0211 | 0.0144 | 1.14 |
| O a | 0.6923 | 0.8842 | 0.0770 | 0.0099 | 0.0144 | 0.0183 | 0.0142 | 1.12 |
| O a | 0.3943 | 0.7989 | 0.1676 | 0.0107 | 0.0162 | 0.0202 | 0.0157 | 1.24 |
| O a | 0.7031 | 0.6713 | 0.5077 | 0.0054 | 0.0113 | 0.0159 | 0.0108 | 0.86 |
| O a | 0.2399 | 0.5263 | 0.3699 | 0.0083 | 0.0123 | 0.0170 | 0.0125 | 0.99 |
| O a | 0.6223 | 0.1915 | 0.1543 | 0.0100 | 0.0170 | 0.0213 | 0.0161 | 1.27 |
| O a | 0.9536 | 0.7276 | 0.3922 | 0.0073 | 0.0138 | 0.0207 | 0.0140 | 1.10 |
| O a | 0.3152 | 0.3132 | 0.1464 | 0.0054 | 0.0117 | 0.0139 | 0.0103 | 0.81 |
| O a | 0.0491 | 0.2800 | 0.2556 | 0.0087 | 0.0142 | 0.0223 | 0.0150 | 1.19 |
| O a | 0.5088 | 0.3930 | 0.3705 | 0.0051 | 0.0103 | 0.0116 | 0.0090 | 0.71 |
| O a | 0.7609 | 0.4666 | 0.2650 | 0.0086 | 0.0134 | 0.0188 | 0.0136 | 1.07 |
| O a | 0.4996 | 0.6049 | 0.2834 | 0.0050 | 0.0093 | 0.0143 | 0.0095 | 0.75 |
| O a | 0.2697 | 0.0954 | 0.2211 | 0.0083 | 0.0140 | 0.0176 | 0.0133 | 1.05 |
| O a | 0.7096 | 0.8929 | 0.4373 | 0.0094 | 0.0121 | 0.0190 | 0.0135 | 1.06 |
| O a | 0.3996 | 0.7928 | 0.5047 | 0.0093 | 0.0161 | 0.0196 | 0.0150 | 1.18 |
| K a | 0.0053 | 0.5142 | 0.4995 | 0.0102 | 0.0137 | 0.0229 | 0.0156 | 1.23 |
| K a | 0.9996 | 0.5003 | 0.8326 | 0.0105 | 0.0132 | 0.0248 | 0.0162 | 1.28 |
| V a | 0.5727 | 0.3594 | 0.5353 | 0.0050 | 0.0074 | 0.0084 | 0.0070 | 0.55 |
| V a | 0.2439 | 0.2814 | 0.6233 | 0.0056 | 0.0060 | 0.0106 | 0.0074 | 0.59 |
| V a | 0.4331 | 0.6206 | 0.7807 | 0.0050 | 0.0070 | 0.0091 | 0.0070 | 0.56 |
| V a | 0.7383 | 0.7079 | 0.6976 | 0.0056 | 0.0060 | 0.0101 | 0.0072 | 0.57 |
| V a | 0.5799 | 0.3558 | 0.8719 | 0.0047 | 0.0082 | 0.0098 | 0.0076 | 0.60 |
| V a | 0.2453 | 0.2802 | 0.9577 | 0.0055 | 0.0066 | 0.0111 | 0.0077 | 0.61 |
| V a | 0.4288 | 0.6279 | 0.1158 | 0.0050 | 0.0074 | 0.0107 | 0.0077 | 0.61 |
| V a | 0.7360 | 0.7174 | 0.0310 | 0.0055 | 0.0062 | 0.0100 | 0.0072 | 0.57 |
| V a | 0.5783 | 0.3598 | 0.2040 | 0.0052 | 0.0076 | 0.0088 | 0.0072 | 0.57 |
| V a | 0.2478 | 0.2812 | 0.2885 | 0.0055 | 0.0062 | 0.0102 | 0.0073 | 0.57 |
| V a | 0.4279 | 0.6197 | 0.4431 | 0.0050 | 0.0077 | 0.0084 | 0.0070 | 0.55 |
| V a | 0.7439 | 0.7153 | 0.3665 | 0.0052 | 0.0068 | 0.0099 | 0.0073 | 0.58 |
| Ag a | 0.4328 | 0.9783 | 0.0614 | 0.0118 | 0.0202 | 0.0232 | 0.0184 | 1.45 |
| Ag a | 0.3963 | 0.9585 | 0.7211 | 0.0111 | 0.0190 | 0.0328 | 0.0210 | 1.66 |
| Ag a | 0.9995 | 0.5011 | 0.1633 | 0.0163 | 0.0224 | 0.1178 | 0.0522 | 4.12 |
| Ag a | 0.4091 | 0.9749 | 0.3833 | 0.0118 | 0.0197 | 0.0230 | 0.0182 | 1.44 |
| Au a | 0.6790 | 0.0398 | 0.6262 | 0.0091 | 0.0108 | 0.0168 | 0.0122 | 0.97 |
| Au a | 0.1027 | 0.9169 | 0.8260 | 0.0077 | 0.0123 | 0.0195 | 0.0132 | 1.04 |
| Au a | 0.1019 | 0.9161 | 0.1467 | 0.0079 | 0.0117 | 0.0177 | 0.0125 | 0.98 |
| Au a | 0.1080 | 0.9137 | 0.4726 | 0.0077 | 0.0122 | 0.0198 | 0.0132 | 1.04 |
| Tl a | 0.8552 | 0.0926 | 0.9917 | 0.0164 | 0.0239 | 0.0346 | 0.0250 | 1.97 |
| Tl a | 0.8524 | 0.0831 | 0.3448 | 0.0162 | 0.0233 | 0.0355 | 0.0250 | 1.97 |

| T (K) | Mean U of O | Mean U of K | Mean U of V | Mean U of Ag | Mean U of Au | Mean U of Tl |
| --- | --- | --- | --- | --- | --- | --- |
| 0 | 0.0038 | 0.0036 | 0.0015 | 0.0027 | 0.0014 | 0.0021 |
| 100 | 0.0057 | 0.0061 | 0.0029 | 0.0095 | 0.0044 | 0.0085 |
| 200 | 0.0091 | 0.0109 | 0.0051 | 0.0184 | 0.0086 | 0.0167 |
| 300 | 0.0128 | 0.0159 | 0.0073 | 0.0274 | 0.0128 | 0.0250 |
| 400 | 0.0166 | 0.0210 | 0.0096 | 0.0365 | 0.0170 | 0.0333 |
| 600 | 0.0244 | 0.0313 | 0.0143 | 0.0547 | 0.0254 | 0.0499 |
| 900 | 0.0362 | 0.0467 | 0.0213 | 0.0819 | 0.0381 | 0.0748 |

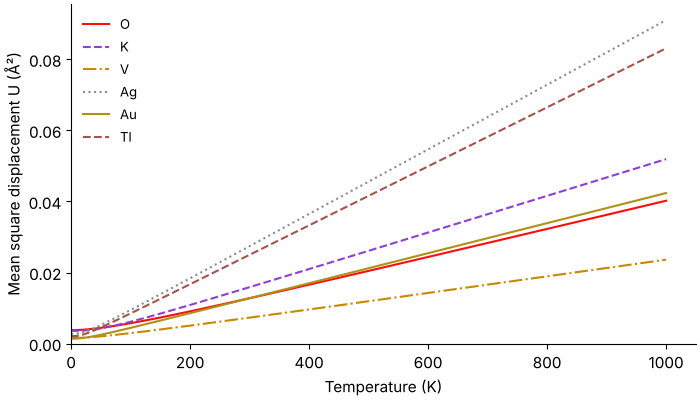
The harmonic mean square displacement along one direction in F3, averaged over directions and over each element's atoms. What remains at 0 K is zero-point motion.

#### The strongest X-ray line, worked through

For 0 1 0, d = 9.2321 Å, so 2θ = 9.57° and sin θ/λ = 0.0542 per Å. Each element's sum is over its atoms in the calculated cell of 60, and holds their phases and thermal factors.

| Element | f (electrons) | Sum, real part | Imaginary part |
| --- | --- | --- | --- |
| O | 7.76 | −7.331 | 0.287 |
| K | 18.09 | −1.985 | −0.090 |
| V | 22.09 | −5.289 | 0.263 |
| Ag | 46.00 | 1.954 | −0.556 |
| Au | 77.77 | 3.548 | −1.267 |
| Tl | 79.62 | 1.693 | 1.043 |

Adding f times each sum gives |F| = 293.0 electrons. The line's strength is |F|² times the number of equivalent reflections, 2, times the Lorentz and polarisation factor (1 + cos²2θ)/(sin²θ·cos θ) = 284.3. Neutrons have the same form without the factor 1 + cos²2θ.

#### Lines

From 2θ = 3.1° to 70°, 237 distinct reflections reach 1% of the strongest for X-rays or for neutrons. These are the 150 strongest. Reflections that overlap are listed apart.

| h k l | d (Å) | 2θ (°) | Equivalents | X-ray F (electrons) | X-ray strength (strongest = 100) | Neutron F (fm) | Neutron strength (strongest = 100) |
| --- | --- | --- | --- | --- | --- | --- | --- |
| 0 0 1 | 9.4779 | 9.32 | 2 | 42.6 | 2.2 | 6.3 | 1.4 |
| 0 1 0 | 9.2321 | 9.57 | 2 | 293.0 | 100.0 | 6.3 | 1.3 |
| 1 0 0 | 8.1789 | 10.81 | 2 | 32.2 | 0.9 | 21.1 | 11.7 |
| 1 0 −1 | 7.1066 | 12.45 | 2 | 92.9 | 5.9 | 10.2 | 2.1 |
| 1 −1 0 | 6.6107 | 13.38 | 2 | 78.7 | 3.7 | 15.5 | 4.2 |
| 1 1 0 | 5.7278 | 15.46 | 2 | 149.8 | 9.9 | 10.2 | 1.4 |
| 1 0 1 | 5.5589 | 15.93 | 2 | 112.9 | 5.3 | 12.3 | 1.9 |
| 1 1 −2 | 4.8005 | 18.47 | 2 | 105.6 | 3.4 | 13.3 | 1.6 |
| 0 2 0 | 4.6161 | 19.21 | 2 | 277.2 | 21.7 | 23.9 | 4.9 |
| 1 −2 0 | 4.2921 | 20.68 | 2 | 211.8 | 10.9 | 28.0 | 5.8 |
| 2 0 −1 | 4.1392 | 21.45 | 2 | 114.5 | 2.9 | 12.9 | 1.1 |
| 1 −1 2 | 4.0517 | 21.92 | 2 | 128.9 | 3.6 | 15.0 | 1.5 |
| 2 −1 0 | 3.9550 | 22.46 | 2 | 159.4 | 5.2 | 15.6 | 1.5 |
| 2 1 −1 | 3.8300 | 23.21 | 2 | 107.0 | 2.2 | 11.8 | 0.8 |
| 1 2 0 | 3.7938 | 23.43 | 2 | 329.1 | 20.2 | 25.2 | 3.7 |
| 1 0 2 | 3.7258 | 23.86 | 2 | 110.8 | 2.2 | 14.2 | 1.1 |
| 2 1 0 | 3.5550 | 25.03 | 2 | 61.8 | 0.6 | 23.4 | 2.8 |
| 2 1 −2 | 3.5471 | 25.08 | 2 | 164.7 | 4.4 | 18.2 | 1.7 |
| 1 1 −3 | 3.4659 | 25.68 | 2 | 144.9 | 3.2 | 51.7 | 13.0 |
| 0 1 −3 | 3.4640 | 25.70 | 2 | 119.7 | 2.2 | 48.4 | 11.3 |
| 2 0 1 | 3.4609 | 25.72 | 2 | 139.5 | 3.0 | 15.4 | 1.2 |
| 0 2 −3 | 3.3342 | 26.72 | 2 | 206.3 | 6.0 | 20.7 | 1.9 |
| 2 −2 0 | 3.3054 | 26.95 | 2 | 189.6 | 5.0 | 42.7 | 8.1 |
| 1 0 −3 | 3.2225 | 27.66 | 2 | 215.7 | 6.1 | 17.1 | 1.2 |
| 0 0 3 | 3.1593 | 28.22 | 2 | 140.4 | 2.5 | 38.3 | 5.9 |
| 2 2 −1 | 3.1398 | 28.40 | 2 | 159.6 | 3.2 | 15.0 | 0.9 |
| 2 2 −2 | 3.1126 | 28.66 | 2 | 158.4 | 3.1 | 20.3 | 1.6 |
| 0 3 0 | 3.0774 | 28.99 | 2 | 234.9 | 6.6 | 6.0 | 0.1 |
| 1 1 2 | 3.0625 | 29.14 | 2 | 162.4 | 3.1 | 16.2 | 1.0 |
| 1 −3 0 | 3.0269 | 29.49 | 2 | 657.7 | 49.7 | 43.4 | 7.0 |
| 2 1 −3 | 2.9741 | 30.02 | 2 | 385.2 | 16.4 | 47.0 | 8.0 |
| 1 −1 3 | 2.9705 | 30.06 | 2 | 387.9 | 16.6 | 50.8 | 9.3 |
| 1 −2 3 | 2.9343 | 30.44 | 2 | 611.2 | 40.1 | 53.4 | 10.0 |
| 0 3 −3 | 2.8863 | 30.96 | 2 | 292.0 | 8.8 | 33.9 | 3.9 |
| 2 2 0 | 2.8639 | 31.21 | 2 | 433.0 | 19.1 | 32.2 | 3.5 |
| 2 0 −3 | 2.8594 | 31.26 | 2 | 555.8 | 31.3 | 48.0 | 7.7 |
| 2 −2 2 | 2.8505 | 31.36 | 2 | 165.9 | 2.8 | 19.2 | 1.2 |
| 2 2 −3 | 2.8032 | 31.90 | 2 | 359.9 | 12.6 | 39.5 | 5.0 |
| 1 3 −3 | 2.8001 | 31.94 | 2 | 361.8 | 12.7 | 50.8 | 8.3 |
| 1 3 0 | 2.7530 | 32.50 | 2 | 180.5 | 3.0 | 17.9 | 1.0 |
| −1 1 3 | 2.7440 | 32.61 | 2 | 297.0 | 8.2 | 29.3 | 2.7 |
| 1 0 3 | 2.7320 | 32.75 | 2 | 327.5 | 9.8 | 40.7 | 5.1 |
| 3 0 0 | 2.7263 | 32.82 | 2 | 249.7 | 5.7 | 51.0 | 7.9 |
| 3 −1 0 | 2.7229 | 32.87 | 2 | 513.5 | 24.0 | 39.3 | 4.7 |
| −3 1 1 | 2.7047 | 33.09 | 2 | 169.7 | 2.6 | 16.5 | 0.8 |
| 0 1 3 | 2.6678 | 33.57 | 2 | 400.3 | 13.9 | 47.3 | 6.6 |
| 3 0 −2 | 2.6595 | 33.67 | 2 | 163.8 | 2.3 | 14.0 | 0.6 |
| 1 −3 3 | 2.6497 | 33.80 | 2 | 332.4 | 9.5 | 60.2 | 10.5 |
| 2 −3 0 | 2.6482 | 33.82 | 2 | 272.9 | 6.4 | 41.5 | 5.0 |
| 2 3 −2 | 2.5783 | 34.77 | 2 | 182.8 | 2.7 | 15.8 | 0.7 |
| −2 1 3 | 2.5398 | 35.31 | 2 | 315.7 | 7.8 | 55.6 | 8.2 |
| 2 −3 2 | 2.5394 | 35.32 | 2 | 126.3 | 1.2 | 29.7 | 2.4 |
| 3 1 0 | 2.5184 | 35.62 | 2 | 288.0 | 6.3 | 51.2 | 6.9 |
| 3 −2 0 | 2.5104 | 35.74 | 2 | 253.0 | 4.9 | 124.3 | 40.3 |
| 2 3 −3 | 2.4623 | 36.46 | 2 | 265.6 | 5.1 | 86.8 | 18.9 |
| 2 −2 3 | 2.4096 | 37.29 | 2 | 160.5 | 1.8 | 77.1 | 14.3 |
| 3 1 −3 | 2.4059 | 37.35 | 2 | 226.1 | 3.5 | 26.3 | 1.7 |
| 2 −1 3 | 2.4027 | 37.40 | 2 | 222.3 | 3.4 | 26.0 | 1.6 |
| 0 4 −3 | 2.4002 | 37.44 | 2 | 242.4 | 4.0 | 42.9 | 4.4 |
| 1 1 3 | 2.3696 | 37.94 | 2 | 209.0 | 2.9 | 133.1 | 41.5 |
| 3 0 −3 | 2.3689 | 37.95 | 2 | 152.2 | 1.5 | 116.8 | 31.9 |
| 1 4 −3 | 2.3257 | 38.69 | 2 | 324.5 | 6.7 | 111.4 | 28.0 |
| 1 −4 0 | 2.3096 | 38.97 | 2 | 149.0 | 1.4 | 102.9 | 23.6 |
| 2 3 0 | 2.3052 | 39.04 | 2 | 264.1 | 4.4 | 104.1 | 24.1 |
| 3 2 −3 | 2.2895 | 39.32 | 2 | 215.1 | 2.8 | 31.6 | 2.2 |
| 1 −4 3 | 2.2811 | 39.47 | 2 | 196.7 | 2.4 | 75.3 | 12.4 |
| −1 2 3 | 2.2775 | 39.54 | 2 | 225.4 | 3.1 | 39.7 | 3.4 |
| 2 −3 3 | 2.2662 | 39.74 | 2 | 268.2 | 4.3 | 215.6 | 100.0 |
| 2 0 3 | 2.2492 | 40.06 | 2 | 225.4 | 3.0 | 37.8 | 3.0 |
| 0 2 3 | 2.2125 | 40.75 | 2 | 343.9 | 6.7 | 103.7 | 22.1 |
| 3 −3 0 | 2.2036 | 40.92 | 2 | 267.5 | 4.0 | 56.5 | 6.5 |
| −3 1 3 | 2.1973 | 41.04 | 2 | 294.1 | 4.8 | 195.5 | 77.6 |
| −2 2 3 | 2.1760 | 41.47 | 2 | 162.1 | 1.4 | 72.5 | 10.5 |
| 2 −4 0 | 2.1461 | 42.07 | 2 | 220.0 | 2.6 | 45.7 | 4.1 |
| 2 4 −2 | 2.1267 | 42.47 | 2 | 153.2 | 1.2 | 36.6 | 2.6 |
| 2 4 −3 | 2.1031 | 42.97 | 2 | 278.5 | 3.9 | 197.4 | 73.0 |
| 4 −1 0 | 2.0597 | 43.92 | 2 | 258.9 | 3.2 | 30.0 | 1.6 |
| 4 0 0 | 2.0447 | 44.26 | 2 | 151.0 | 1.1 | 36.9 | 2.4 |
| 1 2 3 | 2.0175 | 44.89 | 2 | 259.1 | 3.1 | 165.4 | 47.4 |
| 0 5 −3 | 1.9976 | 45.36 | 2 | 164.4 | 1.2 | 37.8 | 2.4 |
| 4 −2 0 | 1.9775 | 45.85 | 2 | 305.6 | 4.1 | 31.1 | 1.6 |
| −3 2 3 | 1.9630 | 46.21 | 2 | 217.5 | 2.0 | 55.6 | 5.1 |
| 1 5 −3 | 1.9400 | 46.79 | 2 | 373.2 | 5.8 | 41.9 | 2.8 |
| 4 1 0 | 1.9385 | 46.83 | 2 | 497.0 | 10.3 | 191.5 | 59.2 |
| 3 3 0 | 1.9093 | 47.59 | 2 | 258.5 | 2.7 | 47.1 | 3.5 |
| −1 3 3 | 1.9026 | 47.76 | 2 | 142.5 | 0.8 | 58.0 | 5.3 |
| 3 −3 3 | 1.9004 | 47.83 | 2 | 108.4 | 0.5 | 37.0 | 2.1 |
| 2 4 0 | 1.8969 | 47.92 | 2 | 194.5 | 1.5 | 84.1 | 11.0 |
| 4 2 −3 | 1.8759 | 48.49 | 2 | 313.1 | 3.8 | 52.6 | 4.2 |
| −4 1 3 | 1.8598 | 48.94 | 2 | 103.8 | 0.4 | 45.9 | 3.2 |
| 1 −5 0 | 1.8593 | 48.95 | 2 | 491.1 | 9.1 | 166.5 | 41.5 |
| 3 0 3 | 1.8530 | 49.13 | 2 | 324.2 | 3.9 | 49.1 | 3.6 |
| 0 3 3 | 1.8521 | 49.15 | 2 | 376.1 | 5.3 | 46.3 | 3.2 |
| 0 5 0 | 1.8464 | 49.31 | 2 | 287.3 | 3.0 | 64.2 | 6.1 |
| 2 −5 3 | 1.7958 | 50.80 | 2 | 497.5 | 8.5 | 42.2 | 2.5 |
| 2 −5 0 | 1.7814 | 51.24 | 2 | 69.5 | 0.2 | 96.3 | 12.8 |
| 4 2 0 | 1.7775 | 51.36 | 2 | 60.0 | 0.1 | 51.1 | 3.6 |
| 1 2 −6 | 1.7727 | 51.51 | 2 | 737.2 | 18.2 | 237.4 | 77.5 |
| 3 −4 3 | 1.7704 | 51.58 | 2 | 157.4 | 0.8 | 57.0 | 4.5 |
| 1 3 −6 | 1.7581 | 51.97 | 2 | 138.3 | 0.6 | 48.3 | 3.2 |
| 4 3 −3 | 1.7422 | 52.48 | 2 | 233.9 | 1.8 | 43.7 | 2.5 |
| 0 3 −6 | 1.7281 | 52.94 | 2 | 94.5 | 0.3 | 46.0 | 2.8 |
| −3 3 3 | 1.7268 | 52.99 | 2 | 521.2 | 8.5 | 62.5 | 5.1 |
| 3 1 3 | 1.7076 | 53.63 | 2 | 216.4 | 1.4 | 54.8 | 3.9 |
| 4 −4 0 | 1.6527 | 55.56 | 2 | 305.4 | 2.6 | 56.7 | 3.9 |
| 5 −1 0 | 1.6519 | 55.59 | 2 | 84.7 | 0.2 | 44.6 | 2.4 |
| 3 4 0 | 1.6488 | 55.70 | 2 | 466.4 | 6.1 | 80.0 | 7.8 |
| 1 6 −3 | 1.6441 | 55.88 | 2 | 337.2 | 3.2 | 46.7 | 2.6 |
| 5 0 0 | 1.6358 | 56.19 | 2 | 189.0 | 1.0 | 67.6 | 5.5 |
| 4 −3 3 | 1.6034 | 57.43 | 2 | 341.7 | 3.0 | 26.7 | 0.8 |
| 2 5 0 | 1.5990 | 57.60 | 2 | 277.9 | 2.0 | 71.0 | 5.8 |
| −5 1 3 | 1.5791 | 58.39 | 2 | 342.4 | 2.9 | 21.0 | 0.5 |
| 0 4 3 | 1.5767 | 58.49 | 2 | 348.9 | 3.0 | 50.7 | 2.9 |
| 2 −6 3 | 1.5753 | 58.55 | 2 | 269.6 | 1.8 | 43.7 | 2.1 |
| 5 1 0 | 1.5724 | 58.67 | 2 | 360.2 | 3.2 | 56.3 | 3.5 |
| 5 2 −3 | 1.5666 | 58.91 | 2 | 264.4 | 1.7 | 109.6 | 13.3 |
| 0 5 −6 | 1.5651 | 58.97 | 2 | 411.7 | 4.2 | 27.1 | 0.8 |
| 1 −6 0 | 1.5532 | 59.46 | 2 | 403.1 | 3.9 | 77.0 | 6.5 |
| 4 0 3 | 1.5528 | 59.48 | 2 | 248.8 | 1.5 | 89.9 | 8.8 |
| 3 2 3 | 1.5465 | 59.75 | 2 | 175.3 | 0.7 | 45.2 | 2.2 |
| 5 −3 0 | 1.5388 | 60.08 | 2 | 47.4 | 0.1 | 93.1 | 9.3 |
| 3 4 −6 | 1.5305 | 60.44 | 2 | 306.5 | 2.2 | 20.3 | 0.4 |
| −2 1 6 | 1.4966 | 61.96 | 2 | 506.5 | 5.7 | 71.8 | 5.3 |
| 2 −3 6 | 1.4953 | 62.01 | 2 | 354.4 | 2.8 | 63.4 | 4.1 |
| 4 2 −6 | 1.4871 | 62.40 | 2 | 161.4 | 0.6 | 56.4 | 3.2 |
| 1 0 6 | 1.4851 | 62.49 | 2 | 292.1 | 1.8 | 47.7 | 2.3 |
| 4 −5 0 | 1.4800 | 62.73 | 2 | 249.4 | 1.3 | 54.0 | 2.9 |
| 5 3 −3 | 1.4800 | 62.73 | 2 | 260.2 | 1.5 | 53.6 | 2.9 |
| 5 2 0 | 1.4766 | 62.89 | 2 | 250.5 | 1.3 | 57.9 | 3.4 |
| 4 1 −6 | 1.4761 | 62.91 | 2 | 336.9 | 2.4 | 23.9 | 0.6 |
| 2 −4 6 | 1.4671 | 63.34 | 2 | 163.1 | 0.6 | 105.8 | 11.1 |
| 4 1 3 | 1.4583 | 63.77 | 2 | 274.1 | 1.6 | 62.7 | 3.9 |
| 0 6 −6 | 1.4432 | 64.52 | 2 | 103.7 | 0.2 | 59.5 | 3.4 |
| 3 5 0 | 1.4361 | 64.87 | 2 | 144.4 | 0.4 | 87.3 | 7.3 |
| 5 −4 0 | 1.4352 | 64.92 | 2 | 305.5 | 1.9 | 139.8 | 18.8 |
| 3 5 −6 | 1.4334 | 65.01 | 2 | 133.1 | 0.4 | 105.3 | 10.6 |
| 4 0 −6 | 1.4297 | 65.20 | 2 | 149.1 | 0.4 | 87.4 | 7.3 |
| 1 7 −3 | 1.4175 | 65.84 | 2 | 177.0 | 0.6 | 62.6 | 3.7 |
| −4 4 3 | 1.4068 | 66.40 | 2 | 78.3 | 0.1 | 48.7 | 2.2 |
| 1 1 6 | 1.3787 | 67.93 | 2 | 192.9 | 0.7 | 53.4 | 2.6 |
| 2 6 0 | 1.3765 | 68.06 | 2 | 188.6 | 0.6 | 85.8 | 6.6 |
| 5 4 −3 | 1.3748 | 68.15 | 2 | 364.1 | 2.4 | 66.9 | 4.0 |
| 5 −3 3 | 1.3723 | 68.29 | 2 | 254.1 | 1.2 | 81.2 | 5.9 |
| 6 1 −3 | 1.3720 | 68.31 | 2 | 362.5 | 2.3 | 34.7 | 1.1 |
| −2 2 6 | 1.3720 | 68.31 | 2 | 142.2 | 0.4 | 117.9 | 12.5 |
| 5 −1 3 | 1.3707 | 68.39 | 2 | 364.0 | 2.4 | 45.9 | 1.9 |
| 0 5 3 | 1.3654 | 68.69 | 2 | 185.2 | 0.6 | 92.6 | 7.6 |
| −6 1 3 | 1.3573 | 69.16 | 2 | 236.9 | 1.0 | 82.6 | 6.0 |
| −4 1 6 | 1.3572 | 69.16 | 2 | 154.0 | 0.4 | 52.2 | 2.4 |
| 4 2 3 | 1.3494 | 69.62 | 2 | 380.3 | 2.5 | 70.8 | 4.4 |

### Limits

As a test, six supercells were drawn from the harmonic phonons' own distribution of displacements, with zero-point motion. This is the rms force that the harmonic constants miss in them, as a share of the whole, at the first of 100, 300 and 600 K where it passes 40%. The test's supercell is smaller than the phonons', and has harmonic constants of its own. A large share need not shift an element's mean frequency much.

| T (K) | All atoms of F3 | O | K | V | Ag | Au | Tl |
| --- | --- | --- | --- | --- | --- | --- | --- |
| 300 | 25% | 24% | 28% | 24% | 48% | 30% | 39% |

Texture, absorption, anomalous scattering and diffuse scattering are left out. The peaks' angles have no error bar, since the learned potential's relaxed structure is too far from DFT's for their lines to be compared. Each ordering is periodic, so lines that come only from its order would be weaker, broader or absent in a disordered sample. For these phonons DFT's structure of F3 was relaxed afresh in the learned potential, which changed it by 1.0% in volume and up to 0.34 Å in an atom's place. Only the thermal motion and expansion come from the result, which can differ from the search's structure too. With the force constants interpolated between the supercell's own wave vectors, F3 has imaginary modes down to 0.08i THz, which are left out of any sum that meets them. At q = (1/8, −1/8, 0) in the conventional cell's reciprocal axes, interpolation gives 0.08i THz, and a supercell that holds that wave vector gives 0.26 THz. So that mode is an artefact of the interpolation. For Ag in F3 48% of the rms force isn't harmonic at 300 K, so that element's motion is rough from there. No separate long-range electric term is added to the phonons, so the splitting of longitudinal from transverse optical modes is missing at Γ and rough near it.

## Local structure and the atoms' vibrations of polymorph F3

The phonons here are calculated in the learned interatomic potential that was used for the structure search.

Total scattering and X-ray absorption fine structure see distances between atoms, blurred by vibration. Neighbours tend to move together, so the blur is less than their separate motions would give. For two atoms joined by the unit vector d, the mean square relative displacement is σ² = d·U₁·d + d·U₂·d − 2⟨(d·u₁)(d·u₂)⟩, where U is an atom's own mean square displacement and the last term is summed over all the phonons with their phases.

Polymorph F3's values are those of ordering F3-2 (P1, 60 atoms) alone. It stands for 99% of the weight at 300 K, which is its own and that of any other orderings that weren't calculated and are assigned to it. It is periodic, so disorder among the sites isn't included.

### Polymorph F3

The phonons are the learned potential's, from a supercell of 3180 atoms and a mesh of 8×6×6 wave vectors. Distances are those of its static structure, with no thermal expansion.

#### Near contacts

Each row is a set of contacts that symmetry makes equal, in the first shell of its two elements. Two elements are listed if their shortest distance is within 1.25 times the larger of their nearest-neighbour distances. A shell ends at the widest gap in their distances that begins within 1.35 times the shortest. σ² is in Å². The last column is the share of the two atoms' separate motion at 300 K that their moving together removes.

| Pair | Length (Å) | In the primitive cell | σ² at 20 K | σ² at 100 K | σ² at 200 K | σ² at 300 K | σ² at 450 K | σ² at 600 K | Correlation |
| --- | --- | --- | --- | --- | --- | --- | --- | --- | --- |
| K–O | 2.644 | 1 | 0.0053 | 0.0060 | 0.0084 | 0.0114 | 0.0161 | 0.0211 | 45% |
| K–O | 2.679 | 1 | 0.0055 | 0.0065 | 0.0094 | 0.0128 | 0.0184 | 0.0240 | 42% |
| K–O | 2.681 | 1 | 0.0053 | 0.0063 | 0.0091 | 0.0124 | 0.0177 | 0.0232 | 41% |
| K–O | 2.693 | 1 | 0.0055 | 0.0065 | 0.0094 | 0.0129 | 0.0184 | 0.0241 | 40% |
| K–O | 2.729 | 1 | 0.0059 | 0.0071 | 0.0106 | 0.0147 | 0.0212 | 0.0278 | 39% |
| K–O | 2.737 | 1 | 0.0060 | 0.0073 | 0.0108 | 0.0150 | 0.0215 | 0.0283 | 39% |
| K–O | 2.741 | 1 | 0.0061 | 0.0074 | 0.0110 | 0.0153 | 0.0221 | 0.0290 | 38% |
| K–O | 2.751 | 1 | 0.0061 | 0.0076 | 0.0114 | 0.0159 | 0.0230 | 0.0302 | 36% |
| K–O | 2.795 | 1 | 0.0069 | 0.0090 | 0.0139 | 0.0196 | 0.0284 | 0.0374 | 39% |
| K–O | 2.830 | 1 | 0.0072 | 0.0097 | 0.0152 | 0.0215 | 0.0313 | 0.0413 | 33% |
| K–O | 2.830 | 1 | 0.0071 | 0.0094 | 0.0147 | 0.0207 | 0.0301 | 0.0396 | 33% |
| K–O | 2.831 | 1 | 0.0073 | 0.0094 | 0.0146 | 0.0206 | 0.0299 | 0.0395 | 33% |
| K–O | 2.834 | 1 | 0.0073 | 0.0095 | 0.0148 | 0.0208 | 0.0303 | 0.0400 | 32% |
| K–O | 2.845 | 1 | 0.0072 | 0.0100 | 0.0160 | 0.0226 | 0.0330 | 0.0436 | 32% |
| K–O | 2.863 | 1 | 0.0076 | 0.0102 | 0.0161 | 0.0228 | 0.0332 | 0.0438 | 30% |
| K–O | 2.927 | 1 | 0.0086 | 0.0120 | 0.0197 | 0.0281 | 0.0412 | 0.0545 | 24% |
| K–O | 3.031 | 1 | 0.0074 | 0.0100 | 0.0158 | 0.0224 | 0.0326 | 0.0431 | 23% |
| K–O | 3.043 | 1 | 0.0069 | 0.0091 | 0.0142 | 0.0200 | 0.0290 | 0.0383 | 24% |
| K–O | 3.238 | 1 | 0.0080 | 0.0112 | 0.0182 | 0.0260 | 0.0380 | 0.0502 | 19% |
| K–O | 3.301 | 1 | 0.0073 | 0.0099 | 0.0157 | 0.0222 | 0.0323 | 0.0427 | 20% |
| V–O | 1.625 | 1 | 0.0016 | 0.0016 | 0.0016 | 0.0016 | 0.0018 | 0.0020 | 91% |
| V–O | 1.626 | 1 | 0.0015 | 0.0015 | 0.0015 | 0.0016 | 0.0018 | 0.0020 | 91% |
| V–O | 1.626 | 1 | 0.0015 | 0.0015 | 0.0015 | 0.0016 | 0.0018 | 0.0020 | 92% |
| V–O | 1.627 | 1 | 0.0015 | 0.0015 | 0.0016 | 0.0016 | 0.0018 | 0.0021 | 91% |
| V–O | 1.631 | 1 | 0.0015 | 0.0016 | 0.0016 | 0.0016 | 0.0018 | 0.0020 | 91% |
| V–O | 1.636 | 1 | 0.0015 | 0.0015 | 0.0016 | 0.0016 | 0.0018 | 0.0020 | 91% |
| V–O | 1.638 | 1 | 0.0016 | 0.0016 | 0.0016 | 0.0017 | 0.0019 | 0.0022 | 90% |
| V–O | 1.639 | 1 | 0.0015 | 0.0016 | 0.0016 | 0.0016 | 0.0018 | 0.0020 | 92% |
| V–O | 1.642 | 1 | 0.0016 | 0.0016 | 0.0016 | 0.0017 | 0.0018 | 0.0021 | 90% |
| V–O | 1.651 | 1 | 0.0016 | 0.0016 | 0.0016 | 0.0017 | 0.0019 | 0.0022 | 91% |
| V–O | 1.654 | 1 | 0.0016 | 0.0016 | 0.0017 | 0.0017 | 0.0019 | 0.0022 | 90% |
| V–O | 1.662 | 1 | 0.0016 | 0.0016 | 0.0017 | 0.0018 | 0.0020 | 0.0023 | 89% |
| V–O | 1.669 | 1 | 0.0017 | 0.0017 | 0.0018 | 0.0019 | 0.0022 | 0.0026 | 88% |
| V–O | 1.670 | 1 | 0.0016 | 0.0017 | 0.0017 | 0.0018 | 0.0020 | 0.0023 | 88% |
| V–O | 1.670 | 1 | 0.0017 | 0.0017 | 0.0018 | 0.0019 | 0.0022 | 0.0025 | 89% |
| V–O | 1.681 | 1 | 0.0017 | 0.0017 | 0.0018 | 0.0019 | 0.0022 | 0.0026 | 90% |
| V–O | 1.693 | 1 | 0.0018 | 0.0018 | 0.0019 | 0.0020 | 0.0023 | 0.0027 | 89% |
| V–O | 1.717 | 1 | 0.0019 | 0.0019 | 0.0019 | 0.0021 | 0.0024 | 0.0029 | 90% |
| V–O | 1.724 | 1 | 0.0018 | 0.0018 | 0.0019 | 0.0020 | 0.0023 | 0.0026 | 89% |
| V–O | 1.729 | 1 | 0.0019 | 0.0019 | 0.0020 | 0.0022 | 0.0026 | 0.0030 | 87% |
| V–O | 1.733 | 1 | 0.0019 | 0.0019 | 0.0020 | 0.0021 | 0.0025 | 0.0029 | 88% |
| V–O | 1.750 | 1 | 0.0020 | 0.0021 | 0.0021 | 0.0023 | 0.0028 | 0.0033 | 87% |
| V–O | 1.751 | 1 | 0.0020 | 0.0021 | 0.0021 | 0.0023 | 0.0028 | 0.0033 | 87% |
| V–O | 1.755 | 1 | 0.0021 | 0.0021 | 0.0022 | 0.0024 | 0.0029 | 0.0035 | 88% |
| V–O | 1.812 | 1 | 0.0025 | 0.0027 | 0.0031 | 0.0037 | 0.0047 | 0.0059 | 67% |
| V–O | 1.856 | 1 | 0.0025 | 0.0026 | 0.0029 | 0.0033 | 0.0042 | 0.0052 | 71% |
| V–O | 1.857 | 1 | 0.0026 | 0.0027 | 0.0031 | 0.0037 | 0.0047 | 0.0059 | 68% |
| V–O | 1.860 | 1 | 0.0026 | 0.0028 | 0.0032 | 0.0038 | 0.0050 | 0.0062 | 67% |
| V–O | 1.862 | 1 | 0.0027 | 0.0028 | 0.0033 | 0.0039 | 0.0051 | 0.0064 | 66% |
| V–O | 1.863 | 1 | 0.0025 | 0.0025 | 0.0028 | 0.0033 | 0.0042 | 0.0052 | 68% |
| V–O | 1.864 | 1 | 0.0027 | 0.0028 | 0.0033 | 0.0039 | 0.0052 | 0.0065 | 64% |
| V–O | 1.865 | 1 | 0.0026 | 0.0027 | 0.0031 | 0.0037 | 0.0048 | 0.0060 | 68% |
| V–O | 1.865 | 1 | 0.0025 | 0.0026 | 0.0030 | 0.0035 | 0.0045 | 0.0056 | 69% |
| V–O | 1.865 | 1 | 0.0026 | 0.0027 | 0.0031 | 0.0037 | 0.0048 | 0.0060 | 70% |
| V–O | 1.871 | 1 | 0.0026 | 0.0027 | 0.0030 | 0.0036 | 0.0046 | 0.0057 | 68% |
| V–O | 1.877 | 1 | 0.0026 | 0.0027 | 0.0030 | 0.0036 | 0.0046 | 0.0057 | 70% |
| V–O | 1.882 | 1 | 0.0024 | 0.0024 | 0.0027 | 0.0031 | 0.0039 | 0.0048 | 71% |
| V–O | 1.882 | 1 | 0.0024 | 0.0024 | 0.0026 | 0.0030 | 0.0038 | 0.0047 | 71% |
| V–O | 1.883 | 1 | 0.0024 | 0.0024 | 0.0027 | 0.0031 | 0.0038 | 0.0047 | 73% |
| V–O | 1.889 | 1 | 0.0028 | 0.0029 | 0.0034 | 0.0041 | 0.0054 | 0.0069 | 65% |
| V–O | 1.891 | 1 | 0.0024 | 0.0025 | 0.0027 | 0.0031 | 0.0039 | 0.0048 | 71% |
| V–O | 1.892 | 1 | 0.0027 | 0.0028 | 0.0033 | 0.0039 | 0.0051 | 0.0065 | 65% |
| V–O | 1.896 | 1 | 0.0025 | 0.0026 | 0.0028 | 0.0033 | 0.0042 | 0.0051 | 71% |
| V–O | 1.899 | 1 | 0.0025 | 0.0025 | 0.0028 | 0.0032 | 0.0041 | 0.0050 | 72% |
| V–O | 1.899 | 1 | 0.0025 | 0.0025 | 0.0028 | 0.0033 | 0.0041 | 0.0051 | 73% |
| V–O | 1.904 | 1 | 0.0025 | 0.0025 | 0.0028 | 0.0032 | 0.0041 | 0.0050 | 72% |
| V–O | 1.904 | 1 | 0.0025 | 0.0025 | 0.0028 | 0.0033 | 0.0041 | 0.0051 | 71% |
| V–O | 1.913 | 1 | 0.0026 | 0.0027 | 0.0030 | 0.0035 | 0.0045 | 0.0056 | 67% |
| Ag–O | 2.264 | 1 | 0.0039 | 0.0044 | 0.0062 | 0.0083 | 0.0118 | 0.0153 | 66% |
| Ag–O | 2.269 | 1 | 0.0039 | 0.0047 | 0.0067 | 0.0091 | 0.0130 | 0.0170 | 62% |
| Ag–O | 2.303 | 1 | 0.0040 | 0.0046 | 0.0064 | 0.0086 | 0.0121 | 0.0158 | 66% |
| Ag–O | 2.328 | 1 | 0.0041 | 0.0049 | 0.0068 | 0.0093 | 0.0131 | 0.0172 | 68% |
| Ag–O | 2.329 | 1 | 0.0042 | 0.0053 | 0.0079 | 0.0109 | 0.0156 | 0.0205 | 54% |
| Ag–O | 2.363 | 1 | 0.0047 | 0.0061 | 0.0093 | 0.0130 | 0.0187 | 0.0246 | 62% |
| Ag–O | 2.368 | 1 | 0.0044 | 0.0055 | 0.0080 | 0.0109 | 0.0156 | 0.0205 | 59% |
| Ag–O | 2.399 | 1 | 0.0049 | 0.0067 | 0.0105 | 0.0148 | 0.0214 | 0.0282 | 58% |
| Ag–O | 2.481 | 1 | 0.0066 | 0.0132 | 0.0235 | 0.0342 | 0.0506 | 0.0671 | 26% |
| Ag–O | 2.500 | 1 | 0.0055 | 0.0085 | 0.0141 | 0.0202 | 0.0296 | 0.0391 | 41% |
| Ag–O | 2.517 | 1 | 0.0066 | 0.0124 | 0.0217 | 0.0316 | 0.0466 | 0.0618 | 28% |
| Ag–O | 2.532 | 1 | 0.0060 | 0.0086 | 0.0140 | 0.0200 | 0.0292 | 0.0386 | 51% |
| Ag–O | 2.543 | 1 | 0.0072 | 0.0141 | 0.0250 | 0.0364 | 0.0539 | 0.0715 | 29% |
| Ag–O | 2.550 | 1 | 0.0063 | 0.0102 | 0.0173 | 0.0249 | 0.0367 | 0.0485 | 32% |
| Ag–O | 2.580 | 1 | 0.0066 | 0.0112 | 0.0194 | 0.0280 | 0.0413 | 0.0548 | 25% |
| Ag–O | 2.618 | 1 | 0.0062 | 0.0094 | 0.0155 | 0.0222 | 0.0325 | 0.0430 | 40% |
| Ag–O | 2.649 | 1 | 0.0087 | 0.0206 | 0.0379 | 0.0558 | 0.0830 | 0.1103 | 8% |
| Ag–O | 2.652 | 1 | 0.0067 | 0.0108 | 0.0183 | 0.0264 | 0.0389 | 0.0515 | 38% |
| Ag–O | 2.674 | 1 | 0.0067 | 0.0132 | 0.0235 | 0.0342 | 0.0506 | 0.0671 | 21% |
| Ag–O | 2.714 | 1 | 0.0074 | 0.0136 | 0.0240 | 0.0350 | 0.0518 | 0.0687 | 8% |
| Ag–O | 2.724 | 1 | 0.0071 | 0.0122 | 0.0210 | 0.0305 | 0.0450 | 0.0596 | 31% |
| Ag–O | 2.728 | 1 | 0.0100 | 0.0293 | 0.0557 | 0.0826 | 0.1232 | 0.1639 | −14% |
| Ag–O | 2.737 | 1 | 0.0064 | 0.0101 | 0.0169 | 0.0243 | 0.0357 | 0.0473 | 35% |
| Ag–O | 2.761 | 1 | 0.0092 | 0.0252 | 0.0478 | 0.0707 | 0.1053 | 0.1401 | −3% |
| Ag–O | 2.890 | 1 | 0.0134 | 0.0370 | 0.0703 | 0.1043 | 0.1557 | 0.2072 | −26% |
| Ag–O | 3.048 | 1 | 0.0118 | 0.0312 | 0.0589 | 0.0872 | 0.1300 | 0.1730 | −8% |
| Au–O | 1.979 | 1 | 0.0020 | 0.0020 | 0.0021 | 0.0024 | 0.0030 | 0.0037 | 85% |
| Au–O | 1.992 | 1 | 0.0021 | 0.0021 | 0.0023 | 0.0026 | 0.0032 | 0.0040 | 85% |
| Au–O | 1.992 | 1 | 0.0021 | 0.0021 | 0.0023 | 0.0026 | 0.0032 | 0.0040 | 84% |
| Au–O | 1.993 | 1 | 0.0020 | 0.0021 | 0.0022 | 0.0026 | 0.0032 | 0.0040 | 84% |
| Au–O | 1.994 | 1 | 0.0020 | 0.0021 | 0.0023 | 0.0026 | 0.0033 | 0.0040 | 84% |
| Au–O | 2.000 | 1 | 0.0021 | 0.0021 | 0.0023 | 0.0026 | 0.0033 | 0.0041 | 85% |
| Au–O | 2.030 | 1 | 0.0023 | 0.0023 | 0.0027 | 0.0032 | 0.0042 | 0.0053 | 83% |
| Au–O | 2.032 | 1 | 0.0023 | 0.0024 | 0.0028 | 0.0033 | 0.0044 | 0.0055 | 82% |
| Tl–O | 2.649 | 1 | 0.0051 | 0.0083 | 0.0138 | 0.0198 | 0.0290 | 0.0383 | 48% |
| Tl–O | 2.667 | 1 | 0.0049 | 0.0075 | 0.0121 | 0.0173 | 0.0252 | 0.0333 | 39% |
| Tl–O | 2.675 | 1 | 0.0047 | 0.0069 | 0.0110 | 0.0156 | 0.0228 | 0.0300 | 44% |
| Tl–O | 2.733 | 1 | 0.0056 | 0.0096 | 0.0163 | 0.0235 | 0.0345 | 0.0456 | 37% |
| Tl–O | 2.762 | 1 | 0.0054 | 0.0082 | 0.0135 | 0.0192 | 0.0281 | 0.0371 | 35% |
| Tl–O | 2.785 | 1 | 0.0057 | 0.0091 | 0.0153 | 0.0220 | 0.0323 | 0.0427 | 27% |
| Tl–O | 2.810 | 1 | 0.0064 | 0.0114 | 0.0197 | 0.0286 | 0.0422 | 0.0559 | 27% |
| Tl–O | 2.846 | 1 | 0.0060 | 0.0116 | 0.0203 | 0.0294 | 0.0434 | 0.0576 | 26% |
| Tl–O | 2.905 | 1 | 0.0072 | 0.0143 | 0.0254 | 0.0371 | 0.0549 | 0.0729 | 23% |
| Tl–O | 3.044 | 1 | 0.0074 | 0.0146 | 0.0260 | 0.0380 | 0.0563 | 0.0748 | 13% |
| Tl–O | 3.050 | 1 | 0.0070 | 0.0143 | 0.0257 | 0.0376 | 0.0558 | 0.0740 | 10% |
| Tl–O | 3.053 | 1 | 0.0083 | 0.0188 | 0.0346 | 0.0509 | 0.0756 | 0.1005 | 2% |
| Tl–Au | 3.196 | 1 | 0.0035 | 0.0099 | 0.0193 | 0.0288 | 0.0431 | 0.0574 | 25% |
| Tl–Au | 3.259 | 1 | 0.0040 | 0.0124 | 0.0241 | 0.0360 | 0.0539 | 0.0718 | 24% |
| Tl–Au | 3.321 | 1 | 0.0035 | 0.0101 | 0.0195 | 0.0292 | 0.0436 | 0.0581 | 20% |
| Tl–Au | 3.482 | 1 | 0.0044 | 0.0142 | 0.0277 | 0.0414 | 0.0620 | 0.0826 | 12% |
| Tl–Au | 3.689 | 1 | 0.0033 | 0.0095 | 0.0184 | 0.0275 | 0.0411 | 0.0547 | 22% |
| Tl–Au | 3.763 | 1 | 0.0034 | 0.0098 | 0.0190 | 0.0283 | 0.0424 | 0.0565 | 23% |

Where a shell is narrow, a measurement sees its thermal σ² and the static variance of its lengths added together. By kind, and split at any gap of over 0.2 Å, these are:

| Pair | Contacts in the primitive cell | Mean length (Å) | Static variance (Å²) | Thermal σ² at 20 K (Å²) | At 300 K | Range of lengths (Å) | Range of σ² at 300 K |
| --- | --- | --- | --- | --- | --- | --- | --- |
| K–O | 20 | 2.851 | 0.0304 | 0.0067 | 0.0189 | 2.644 to 3.301 | 0.0114 to 0.0281 |
| V–O | 48 | 1.776 | 0.0114 | 0.0021 | 0.0027 | 1.625 to 1.913 | 0.0016 to 0.0041 |
| Ag–O | 26 | 2.558 | 0.0381 | 0.0066 | 0.0328 | 2.264 to 3.048 | 0.0083 to 0.1043 |
| Au–O | 8 | 2.002 | 0.0003 | 0.0021 | 0.0027 | 1.979 to 2.032 | 0.0024 to 0.0033 |
| Tl–O | 12 | 2.832 | 0.0208 | 0.0062 | 0.0282 | 2.649 to 3.053 | 0.0156 to 0.0509 |
| Tl–Au from 3.20 Å | 4 | 3.314 | 0.0113 | 0.0039 | 0.0338 | 3.196 to 3.482 | 0.0288 to 0.0414 |
| Tl–Au from 3.69 Å | 2 | 3.726 | 0.0014 | 0.0034 | 0.0279 | 3.689 to 3.763 | 0.0275 to 0.0283 |

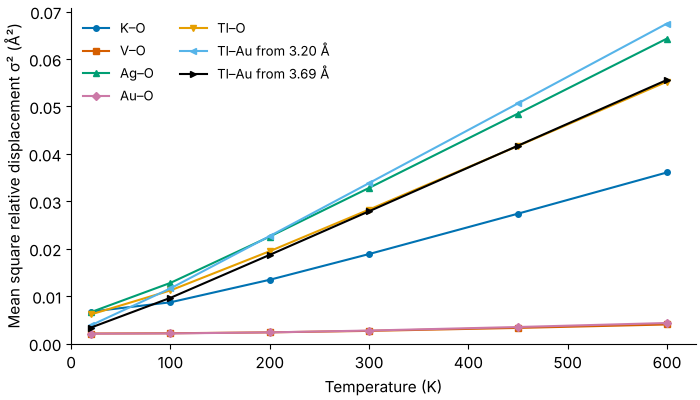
The mean σ² of each kind of near contact in F3. A stiff bond has a small value that rises slowly.

#### Pair distribution

Every pair within 13.5 Å adds a Gaussian of variance σ² at its distance. With ρᵢⱼ(r) the pairs of two elements per Å and per atom, each counted from both of its atoms, ρ the atoms per Å³ and w an element's weight, G(r) = Σ wᵢ·wⱼ·ρᵢⱼ(r)/(⟨w⟩²·r) − 4πr·ρ. Here ρ = 1/13.436. For X-rays w is taken as the atomic number, and for neutrons it is the natural element's scattering length in pymatgen's table. That length is negative for V, whose pairs with the other elements give negative peaks. At 300 K, in 1/Å²:

| r (Å) | X-rays | neutrons |
| --- | --- | --- |
| 1.20 | −1.12 | −1.12 |
| 1.30 | −1.22 | −1.22 |
| 1.40 | −1.31 | −1.31 |
| 1.50 | −1.40 | −1.40 |
| 1.60 | −0.74 | −1.68 |
| 1.70 | −0.59 | −1.83 |
| 1.80 | −0.95 | −1.86 |
| 1.90 | −0.46 | −1.67 |
| 2.00 | −0.21 | 0.00 |
| 2.10 | −1.31 | −1.57 |
| 2.20 | −1.45 | −1.66 |
| 2.30 | −1.38 | −1.01 |
| 2.40 | −1.42 | −0.16 |
| 2.50 | −1.43 | 0.58 |
| 2.60 | −1.08 | 3.29 |
| 2.70 | −0.63 | 5.84 |
| 2.80 | −0.35 | 4.42 |
| 2.90 | −0.04 | 1.59 |
| 3.00 | 0.32 | 0.07 |
| 3.10 | 0.52 | −0.58 |
| 3.20 | 0.80 | −0.91 |
| 3.30 | 1.45 | −1.06 |
| 3.40 | 1.81 | −1.03 |
| 3.50 | 2.14 | −0.56 |
| 3.60 | 2.21 | −0.27 |
| 3.70 | 2.01 | −0.71 |
| 3.80 | 2.10 | −1.03 |
| 3.90 | 1.85 | −0.98 |
| 4.00 | 1.42 | −0.69 |
| 4.10 | 1.07 | −0.75 |
| 4.20 | 0.48 | −0.68 |
| 4.30 | −0.53 | −0.32 |
| 4.40 | −1.47 | 0.02 |
| 4.50 | −1.84 | 0.31 |
| 4.60 | −1.57 | 0.61 |
| 4.70 | −1.15 | 0.72 |
| 4.80 | −0.90 | 0.56 |
| 4.90 | −0.90 | 0.39 |
| 5.00 | −1.17 | 0.49 |
| 5.10 | −1.40 | 0.74 |
| 5.20 | −1.56 | 0.74 |
| 5.30 | −1.56 | 0.31 |
| 5.40 | −1.40 | −0.25 |
| 5.50 | −1.29 | −0.35 |
| 5.60 | −1.07 | 0.14 |
| 5.70 | −0.77 | 0.53 |
| 5.80 | 0.09 | 0.56 |
| 5.90 | 1.65 | 0.34 |
| 6.00 | 2.85 | 0.04 |
| 6.10 | 2.84 | −0.31 |
| 6.20 | 2.16 | −0.69 |
| 6.30 | 1.33 | −1.04 |
| 6.40 | 0.57 | −1.42 |
| 6.50 | 0.05 | −1.61 |
| 6.60 | −0.24 | −1.36 |
| 6.70 | −0.35 | −0.78 |
| 6.80 | −0.24 | −0.04 |
| 6.90 | 0.20 | 0.69 |
| 7.00 | 0.77 | 1.16 |
| 7.10 | 1.07 | 1.24 |
| 7.20 | 0.45 | 0.73 |
| 7.30 | −0.65 | −0.02 |
| 7.40 | −1.24 | −0.29 |
| 7.50 | −1.39 | 0.16 |
| 7.60 | −1.41 | 1.04 |
| 7.70 | −1.28 | 1.54 |
| 7.80 | −1.17 | 1.18 |
| 7.90 | −1.22 | 0.53 |
| 8.00 | −1.36 | 0.05 |

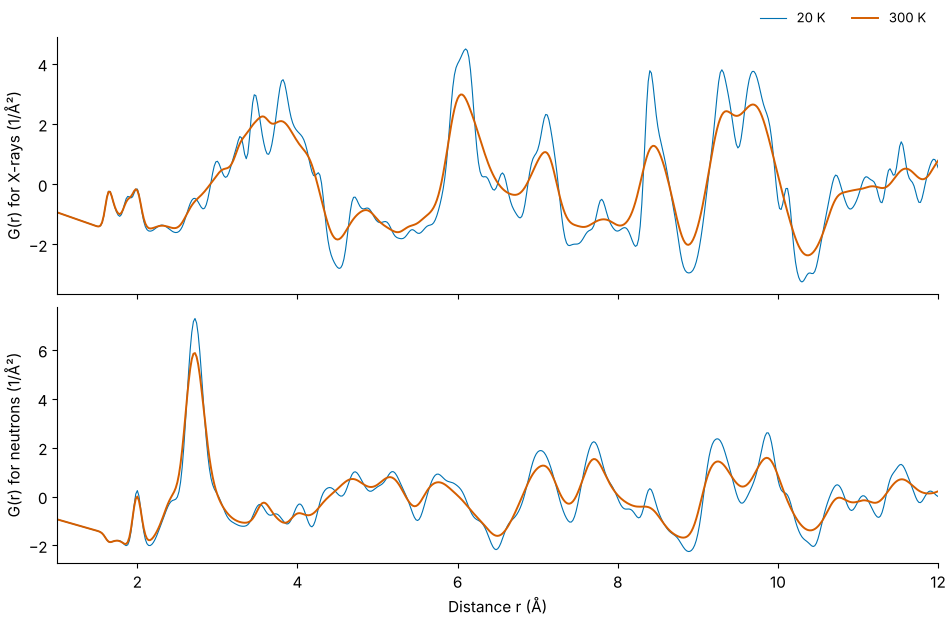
The reduced pair distribution function of F3 at 20 and 300 K, weighted for X-rays and for neutrons. The peaks' widths come from harmonic vibration alone, with no instrument's blur.

#### Kinetic energies and isotopes

An atom's kinetic energy K is half of its share of every mode's energy, and its mean force constant is its mass times its mean square angular frequency. K exceeds the classical 3kT/2 by an amount that, when hot, goes as the force constant over the mass, so among one element's sites the stiffest draws the heavy isotopes most. Modes too soft to count elsewhere are given their classical energy here. For a nominal isotope one unit heavier than the element's mean mass m, whether or not it has one, ln β = (K/kT − 3/2)/(m + 1), to first order in the mass. For the first site below at 300 K that is (55.720/25.852 − 1.5)/(16.00 + 1) = 38.55×10⁻³. Between two phases at equilibrium the difference of their 1000 ln β is the vibrational part of the fractionation, per thousand. In the heaviest elements the nucleus's size matters more.

| Element | Atoms | Nearest neighbour (Å) | K at 20 K (meV) | K at 300 K | K at 600 K | Force constant (N/m) | 1000 ln β at 300 K | At 600 K |
| --- | --- | --- | --- | --- | --- | --- | --- | --- |
| O | 1 | 1.856 | 43.716 | 55.720 | 86.869 | 245 | 38.55 | 10.60 |
| O | 1 | 1.670 | 41.395 | 55.678 | 87.170 | 258 | 38.46 | 10.94 |
| O | 1 | 1.654 | 37.671 | 53.751 | 86.075 | 228 | 34.07 | 9.69 |
| O | 1 | 1.724 | 42.348 | 55.915 | 87.153 | 255 | 39.00 | 10.92 |
| O | 1 | 1.865 | 41.547 | 54.253 | 86.006 | 222 | 35.21 | 9.61 |
| O | 1 | 1.626 | 38.925 | 54.964 | 86.903 | 252 | 36.83 | 10.63 |
| O | 1 | 1.877 | 41.530 | 54.324 | 86.051 | 223 | 35.38 | 9.66 |
| O | 1 | 1.662 | 40.457 | 55.223 | 86.922 | 251 | 37.42 | 10.66 |
| O | 1 | 1.891 | 45.379 | 56.623 | 87.357 | 258 | 40.61 | 11.15 |
| O | 1 | 1.751 | 40.705 | 54.540 | 86.295 | 231 | 35.87 | 9.94 |
| O | 1 | 1.625 | 39.287 | 54.856 | 86.794 | 249 | 36.59 | 10.51 |
| O | 1 | 1.636 | 38.679 | 54.744 | 86.765 | 248 | 36.33 | 10.48 |
| O | 1 | 1.864 | 42.161 | 54.937 | 86.449 | 234 | 36.77 | 10.12 |
| O | 1 | 1.681 | 38.954 | 54.195 | 86.272 | 233 | 35.08 | 9.92 |
| O | 1 | 1.717 | 38.794 | 53.959 | 86.056 | 226 | 34.54 | 9.67 |
| O | 1 | 1.733 | 41.307 | 55.166 | 86.690 | 242 | 37.29 | 10.39 |
| O | 1 | 1.860 | 39.965 | 53.640 | 85.713 | 215 | 33.82 | 9.28 |
| O | 1 | 1.627 | 37.823 | 54.556 | 86.683 | 247 | 35.90 | 10.38 |
| O | 1 | 1.863 | 42.396 | 55.140 | 86.558 | 237 | 37.23 | 10.24 |
| O | 1 | 1.638 | 39.257 | 54.958 | 86.851 | 250 | 36.82 | 10.58 |
| O | 1 | 1.882 | 44.834 | 56.497 | 87.321 | 257 | 40.32 | 11.11 |
| O | 1 | 1.755 | 40.889 | 54.662 | 86.362 | 233 | 36.15 | 10.02 |
| O | 1 | 1.626 | 38.744 | 54.815 | 86.819 | 250 | 36.49 | 10.54 |
| O | 1 | 1.639 | 38.742 | 54.784 | 86.777 | 249 | 36.42 | 10.49 |
| O | 1 | 1.812 | 40.958 | 54.215 | 86.040 | 223 | 35.13 | 9.65 |
| O | 1 | 1.670 | 39.809 | 54.828 | 86.668 | 244 | 36.52 | 10.37 |
| O | 1 | 1.651 | 37.194 | 53.872 | 86.204 | 232 | 34.35 | 9.84 |
| O | 1 | 1.729 | 41.054 | 54.933 | 86.536 | 238 | 36.76 | 10.22 |
| O | 1 | 1.857 | 41.906 | 54.714 | 86.315 | 231 | 36.26 | 9.97 |
| O | 1 | 1.631 | 38.161 | 54.486 | 86.604 | 244 | 35.74 | 10.29 |
| O | 1 | 1.896 | 44.047 | 55.862 | 86.932 | 247 | 38.87 | 10.67 |
| O | 1 | 1.669 | 38.527 | 54.050 | 86.201 | 231 | 34.75 | 9.84 |
| O | 1 | 1.882 | 45.139 | 56.815 | 87.524 | 263 | 41.04 | 11.34 |
| O | 1 | 1.750 | 40.736 | 54.528 | 86.281 | 231 | 35.84 | 9.93 |
| O | 1 | 1.693 | 40.012 | 54.527 | 86.388 | 235 | 35.84 | 10.05 |
| O | 1 | 1.642 | 38.320 | 54.471 | 86.569 | 243 | 35.71 | 10.25 |
| K | 1 | 2.644 | 12.846 | 40.340 | 78.346 | 49 | 1.51 | 0.38 |
| K | 1 | 2.679 | 12.640 | 40.293 | 78.322 | 48 | 1.46 | 0.37 |
| V | 1 | 1.654 | 34.388 | 51.498 | 84.687 | 604 | 9.47 | 2.66 |
| V | 1 | 1.626 | 33.169 | 50.456 | 84.047 | 548 | 8.70 | 2.42 |
| V | 1 | 1.636 | 35.129 | 52.025 | 85.019 | 634 | 9.86 | 2.78 |
| V | 1 | 1.625 | 33.746 | 50.980 | 84.357 | 575 | 9.09 | 2.53 |
| V | 1 | 1.638 | 33.817 | 51.052 | 84.393 | 578 | 9.14 | 2.55 |
| V | 1 | 1.627 | 33.292 | 50.577 | 84.116 | 554 | 8.79 | 2.44 |
| V | 1 | 1.639 | 34.993 | 51.943 | 84.950 | 627 | 9.80 | 2.75 |
| V | 1 | 1.626 | 34.382 | 51.410 | 84.610 | 597 | 9.41 | 2.63 |
| V | 1 | 1.651 | 34.313 | 51.605 | 84.751 | 610 | 9.55 | 2.68 |
| V | 1 | 1.631 | 33.517 | 50.679 | 84.163 | 557 | 8.86 | 2.46 |
| V | 1 | 1.642 | 34.553 | 51.593 | 84.746 | 609 | 9.54 | 2.68 |
| V | 1 | 1.693 | 33.587 | 50.332 | 83.875 | 529 | 8.60 | 2.35 |
| Ag | 1 | 2.329 | 7.490 | 39.375 | 77.858 | 52 | 0.21 | 0.05 |
| Ag | 1 | 2.269 | 7.757 | 39.467 | 77.905 | 60 | 0.24 | 0.06 |
| Ag | 1 | 2.481 | 5.382 | 39.063 | 77.700 | 25 | 0.10 | 0.03 |
| Ag | 1 | 2.264 | 8.152 | 39.507 | 77.925 | 63 | 0.26 | 0.07 |
| Au | 1 | 2.030 | 8.453 | 39.795 | 78.081 | 166 | 0.20 | 0.05 |
| Au | 1 | 1.979 | 8.709 | 40.024 | 78.209 | 208 | 0.24 | 0.06 |
| Au | 1 | 1.992 | 8.642 | 39.986 | 78.188 | 201 | 0.24 | 0.06 |
| Au | 1 | 1.992 | 8.643 | 39.980 | 78.185 | 200 | 0.23 | 0.06 |
| Tl | 1 | 2.675 | 4.528 | 38.958 | 77.647 | 30 | 0.03 | 0.01 |
| Tl | 1 | 2.649 | 4.591 | 38.967 | 77.652 | 31 | 0.04 | 0.01 |

### Limits

As a test, six supercells were drawn from the harmonic phonons' own distribution of displacements, with zero-point motion. This is the rms force that the harmonic constants miss in them, as a share of the whole, at the first of 100, 300 and 600 K where it passes 40%. The test's supercell is smaller than the phonons', and has harmonic constants of its own. A large share need not shift an element's mean frequency much.

| T (K) | All atoms of F3 | O | K | V | Ag | Au | Tl |
| --- | --- | --- | --- | --- | --- | --- | --- |
| 300 | 25% | 24% | 28% | 24% | 48% | 30% | 39% |

The motion is harmonic, so the peaks are symmetric. These values have no error bar of their own. For these phonons DFT's structure of F3 was relaxed afresh in the learned potential, which changed it by 1.0% in volume and up to 0.34 Å in an atom's place. The phonons are those of the result, which can differ from the search's structure too. With the force constants interpolated between the supercell's own wave vectors, F3 has imaginary modes down to 0.08i THz, which are left out of any sum that meets them. At q = (1/8, −1/8, 0) in the conventional cell's reciprocal axes, interpolation gives 0.08i THz, and a supercell that holds that wave vector gives 0.26 THz. So that mode is an artefact of the interpolation. For Ag in F3 48% of the rms force isn't harmonic at 300 K, so that element's motion is rough from there. No separate long-range electric term is added to the phonons, so the splitting of longitudinal from transverse optical modes is missing at Γ and rough near it. The list of V–O contacts stops at a gap after 1.913 Å. The next, at 2.081 Å, is still a close one, so the count doesn't give the coordination number. The Ag–O shell has no clear end, as the next distance after 3.048 Å is 3.218 Å.

## Optical properties of KTlV6Ag2Au2O18 in polymorph F3

Values are for ordering F3-2 (P1) alone. It stands for 99% of this polymorph's weight at 300 K, which includes any orderings that have no DFT of their own.

#### Set-up

The cell has 60 atoms, and these vectors in Å, which fix the axes x, y and z and all fractional coordinates: a₁ = (8.3847, 0.0206, 0.0227); a₂ = (-0.4443, 10.0601, 0.0247); a₃ = (-2.1602, -4.3885, 9.4411). The ground state is that of r²SCAN+rVV10 in VASP, at 600 eV on a 2×2×2 mesh, with 572 valence electrons.

```
       N       E                     dE             d eps       ncg     rms          rms(c)
DAV:   1    -0.911687326429E+03   -0.91169E+03   -0.13859E+01  9624   0.255E+01    0.103E+01
DAV:   2    -0.911991588615E+03   -0.30426E+00   -0.39493E+00 10264   0.270E+01    0.995E+00
DAV:   3    -0.911160722490E+03    0.83087E+00   -0.13384E+00 10168   0.181E+01    0.421E+00
DAV:   4    -0.911181435892E+03   -0.20713E-01   -0.30059E-01 10352   0.433E+00    0.144E+00
DAV:   5    -0.911173430701E+03    0.80052E-02   -0.94880E-02 10368   0.382E+00    0.809E-01
DAV:   6    -0.911167691150E+03    0.57396E-02   -0.22922E-02 10424   0.175E+00    0.309E-01
DAV:   7    -0.911168156244E+03   -0.46509E-03   -0.68791E-03 10552   0.602E-01    0.174E-01
DAV:   8    -0.911168255461E+03   -0.99217E-04   -0.19825E-03  9728   0.468E-01    0.109E-01
DAV:   9    -0.911168232291E+03    0.23171E-04   -0.57834E-04  8624   0.242E-01    0.484E-02
DAV:  10    -0.911168248463E+03   -0.16172E-04   -0.23202E-04  7888   0.116E-01    0.154E-02
DAV:  11    -0.911168254028E+03   -0.55647E-05   -0.58707E-05  4760   0.759E-02
   1 F= -.91116825E+03 E0= -.91116825E+03  d E =-.284056E-30
```

Its density was then held while many empty bands were found on other meshes. ε₂ is the sum of the squared dipoles of all the vertical transitions at each energy, broadened by Gaussians of 0.1 eV, since tetrahedra need too much memory in so large a cell. This treats electrons and holes as independent, so it has no excitons, no local fields and no transitions that need a phonon. These are the optical run's main settings.

```
ENCUT = 600
NBANDS = 513
ISMEAR = 0
SIGMA = 0.1
METAGGA = R2SCAN
LUSE_VDW = True
BPARAM = 11.95
CPARAM = 0.0093
ICHARG = 11
LOPTICS = True
OMEGAMAX = 120
NEDOS = 12001
CSHIFT = 1e-06
```

#### Convergence

On the 2×2×1 mesh VASP's real part begins with the static tensor:

```
  frequency dependent      REAL DIELECTRIC FUNCTION (independent particle, no local field effects) density-density
     E(ev)        X           Y           Z
    0.000000    6.402159    7.149938    6.537949
```

On the 3×3×2 mesh VASP's real part begins with the static tensor:

```
  frequency dependent      REAL DIELECTRIC FUNCTION (independent particle, no local field effects) density-density
     E(ev)        X           Y           Z
    0.000000    6.398203    7.109937    6.520237
```

| Mesh | Distinct points | Bands | Complete to (eV) | Least direct gap (eV) | ε₁(0) along x | Along y | Along z | Mean |
| --- | --- | --- | --- | --- | --- | --- | --- | --- |
| 2×2×1 | 4 | 520 | 23.32 | 1.911 | 6.401 | 7.148 | 6.536 | 6.695 |
| 3×3×2 | 10 | 528 | 23.73 | 1.874 | 6.397 | 7.108 | 6.519 | 6.674 |

A run is complete up to its top band's lowest level, measured from the valence top. VASP rounds the number of bands up to suit its processors, so two meshes can have unlike numbers. The finer mesh is the one used from here on. As a check, the static limit was also summed directly from the dipoles at the mesh's points, as ε = 1 + (8π e²/V) Σ w r²/ΔE, where r² is the squared dipole as a mean over x, y and z, with e² = 14.400 eV Å, V = 797.90 Å³ and w each point's weight with its spins. That gives 6.674, against 6.676 from VASP. Up to 21 eV, where both runs are complete, this sum is 6.504 on the coarser mesh and 6.474 on the finer. The table shows how this sum and the oscillator strengths build up with the transitions' energy.

| Up to (eV) | ε₁(0) so far | Electrons' worth of strength |
| --- | --- | --- |
| 2 | 1.013 | 0.03 |
| 3 | 1.916 | 3.56 |
| 4 | 3.109 | 11.98 |
| 5 | 3.902 | 21.20 |
| 6 | 4.528 | 32.16 |
| 7 | 5.094 | 45.95 |
| 8 | 5.490 | 58.73 |
| 9 | 5.743 | 69.19 |
| 10 | 5.889 | 76.75 |
| 12 | 6.063 | 88.78 |
| 14 | 6.177 | 99.80 |
| 16 | 6.270 | 111.85 |
| 18 | 6.352 | 125.66 |
| 20 | 6.430 | 141.85 |
| 22 | 6.518 | 164.32 |
| 24 | 6.587 | 185.50 |
| 26 | 6.619 | 196.77 |
| 28 | 6.631 | 201.97 |
| 30 | 6.636 | 204.14 |
| all | 6.674 | 248.16 |

A complete set of bands would give about the cell's 572 electrons, so 324 are missing, all in transitions above 23.73 eV. One electron's strength at the energy ΔE adds (4π e² ħ²/mV)/ΔE² = 1.73 eV²/ΔE² to the static permittivity. So the permittivity here is too low, by at most 324 × 1.73/23.73² = 0.99, and by less as far as those transitions lie higher.

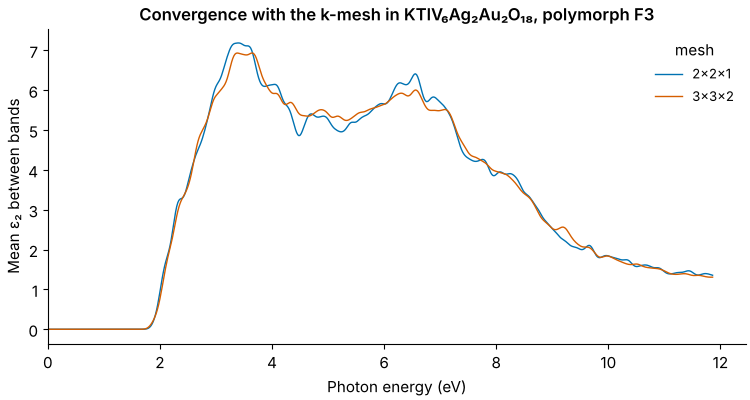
The mean ε₂ of transitions between bands on each k-mesh, as calculated, with no shift and no further smoothing.

#### The gap

The band edges were sought on the finer mesh and in a further run at the held density, at Γ and at the band edges' own points. These are VASP's levels in eV round the gap, where the edges and the least direct gap lie.

```
 k-point     1 :       0.3333    0.3333    0.5000
  band No.  band energies     occupation
    285       3.2242      2.00000
    286       3.3901      2.00000
    287       5.2639      0.00000
    288       5.3823      0.00000
 k-point     3 :       0.0000    0.3333    0.0000
  band No.  band energies     occupation
    285       3.2506      2.00000
    286       3.2875      2.00000
    287       5.2191      0.00000
    288       5.3011      0.00000
 k-point     2 :      -0.3333    0.3333    0.3333
  band No.  band energies     occupation
    285       3.2271      2.00000
    286       3.3884      2.00000
    287       5.2525      0.00000
    288       5.3464      0.00000
```

So r²SCAN+rVV10 has the valence top at (0.333, 0.333, 0.5) and the conduction bottom at (0, 0.333, 0), and its gap is 5.2191 − 3.3901 = 1.829 eV. The least direct gap is 1.864 eV, at (-0.333, 0.333, 0.333).

A semilocal functional tends to make gaps too narrow, so the levels were calculated again in the hybrid HSE06. A gap needs fewer k-points than a spectrum does. It was run at 500 eV on a 2×2×1 mesh, with the band edges' own points added at no weight where the mesh lacks them. r²SCAN was run first with the same settings and no rVV10, to give the starting orbitals and a gap to compare with.

```
 k-point     5 :      -0.3333    0.3333    0.3333
  band No.  band energies     occupation
    285       3.2421      2.00000
    286       3.3984      2.00000
    287       5.2722      0.00000
    288       5.3632      0.00000
 k-point     3 :       0.0000    0.5000    0.0000
  band No.  band energies     occupation
    285       3.2678      2.00000
    286       3.2983      2.00000
    287       5.2316      0.00000
    288       5.2929      0.00000
```

Its gap is 5.2316 − 3.3984 = 1.833 eV, and its least direct gap among these few points 1.874 eV. The hybrid then took these settings and cycles.

```
ENCUT = 500
NBANDS = 336
GGA = PE
LHFCALC = True
HFSCREEN = 0.20787
PRECFOCK = Fast
```

```
       N       E                     dE             d eps       ncg     rms          rms(c)
DAV:   1    -0.527518566174E+03   -0.52752E+03   -0.11013E+01  7368   0.324E+01    0.979E+00
DAV:   2    -0.526783968940E+03    0.73460E+00   -0.19071E+00  7640   0.148E+01    0.754E+00
DAV:   3    -0.526942942401E+03   -0.15897E+00   -0.86074E-01  7936   0.677E+00    0.634E+00
DAV:   4    -0.526878768796E+03    0.64174E-01   -0.18735E-01  6656   0.428E+00    0.496E+00
DAV:   5    -0.526890044647E+03   -0.11276E-01   -0.14128E-01  6616   0.179E+00    0.387E+00
DAV:   6    -0.526888633925E+03    0.14107E-02   -0.21819E-02  5656   0.151E+00    0.302E+00
DAV:   7    -0.526887344170E+03    0.12898E-02   -0.57704E-03  3912   0.830E-01    0.236E+00
DAV:   8    -0.526887209169E+03    0.13500E-03   -0.26261E-03  3144   0.542E-01
   1 F= -.52688721E+03 E0= -.52688721E+03  d E =-.221848E-20
```

These are its levels at every point that was run.

```
 k-point     1 :       0.0000    0.0000    0.0000
  band No.  band energies     occupation
    285       2.7875      2.00000
    286       2.8967      2.00000
    287       5.6900      0.00000
    288       5.8231      0.00000
 k-point     2 :       0.5000    0.0000    0.0000
  band No.  band energies     occupation
    285       2.7877      2.00000
    286       2.8329      2.00000
    287       5.6711      0.00000
    288       5.7672      0.00000
 k-point     3 :       0.0000    0.5000    0.0000
  band No.  band energies     occupation
    285       2.8073      2.00000
    286       2.8512      2.00000
    287       5.6499      0.00000
    288       5.6986      0.00000
 k-point     4 :       0.5000    0.5000    0.0000
  band No.  band energies     occupation
    285       2.7953      2.00000
    286       2.8518      2.00000
    287       5.6961      0.00000
    288       5.7971      0.00000
 k-point     5 :      -0.3333    0.3333    0.3333
  band No.  band energies     occupation
    285       2.7560      2.00000
    286       2.9977      1.99999
    287       5.6977      0.00000
    288       5.7732      0.00000
 k-point     6 :       0.0000    0.3333    0.0000
  band No.  band energies     occupation
    285       2.8030      2.00000
    286       2.8596      2.00000
    287       5.6596      0.00000
    288       5.7245      0.00000
```

The valence top lies at (-0.333, 0.333, 0.333) and the conduction bottom at (0, 0.5, 0), so the gap is 5.6499 − 2.9977 = 2.652 eV. Among these points the least direct gap is 2.700 eV, at (-0.333, 0.333, 0.333). At the same settings the hybrid thus changes the gap by +0.819 eV. Those settings, with no rVV10, a lower cutoff and fewer points, take the gap from r²SCAN+rVV10's 1.829 to 1.833 eV, which no error bar here covers. Against the gap of the spectrum's own bands, HSE06's lies 2.6522 − 1.8290 = 0.8232 eV higher. Moving all their empty levels up by that puts their least direct gap at 1.864 + 0.823 = 2.69 eV.

For an error bar both were run again on a 1×1×1 mesh. First r²SCAN, then HSE06:

```
 k-point     2 :      -0.3333    0.3333    0.3333
  band No.  band energies     occupation
    285       3.2397      2.00000
    286       3.3976      2.00000
    287       5.2750      0.00000
    288       5.3662      0.00000
 k-point     3 :       0.0000    0.3333    0.0000
  band No.  band energies     occupation
    285       3.2625      2.00000
    286       3.2985      2.00000
    287       5.2413      0.00000
    288       5.3195      0.00000
```

```
 k-point     2 :      -0.3333    0.3333    0.3333
  band No.  band energies     occupation
    285       2.7635      2.00000
    286       3.0053      2.00000
    287       5.6984      0.00000
    288       5.7730      0.00000
 k-point     3 :       0.0000    0.3333    0.0000
  band No.  band energies     occupation
    285       2.7825      2.00000
    286       2.8404      2.00000
    287       5.6633      0.00000
    288       5.7253      0.00000
```

Here the gaps are 5.2413 − 3.3976 = 1.844 eV and 5.6633 − 3.0053 = 2.658 eV, so the hybrid's change is +0.814 eV. HSE06's gaps on the two meshes differ by |2.6522 − 2.6580| = 0.0058 eV.

Heavy atoms' orbitals make up part of the band edges, so r²SCAN was also run with spinors and spin–orbit coupling, self-consistently on a 2×2×2 mesh with the band edges' own points added. These are the edges without the coupling, and then with it, where each level holds one electron.

```
 k-point     6 :       0.5000    0.0000    0.5000
  band No.  band energies     occupation
    285       3.2210      2.00000
    286       3.4137      2.00000
    287       5.3309      0.00000
    288       5.4148      0.00000
 k-point     3 :       0.0000    0.5000    0.0000
  band No.  band energies     occupation
    285       3.2707      2.00000
    286       3.3023      2.00000
    287       5.2351      0.00000
    288       5.2958      0.00000
```

```
 k-point     9 :      -0.3333    0.3333    0.3333
  band No.  band energies     occupation
    569       3.3416      1.00000
    570       3.3709      1.00000
    571       3.4846      1.00000
    572       3.5619      1.00000
    573       5.2679      0.00000
    574       5.2789      0.00000
    575       5.3604      0.00000
    576       5.3685      0.00000
 k-point     3 :       0.0000    0.5000    0.0000
  band No.  band energies     occupation
    569       3.3851      1.00000
    570       3.3851      1.00000
    571       3.4436      1.00000
    572       3.4436      1.00000
    573       5.2325      0.00000
    574       5.2325      0.00000
    575       5.2955      0.00000
    576       5.2955      0.00000
```

The gap goes from 5.2351 − 3.4137 = 1.821 eV to 5.2325 − 3.5619 = 1.671 eV, a change of -0.151 eV. Added to HSE06's gap, that gives 2.50 eV. The spectrum below leaves the coupling out.

#### Which transitions are allowed

A transition's oscillator strength along an axis is f = ΔE |r|² / (ħ²/2m), with r the dipole between its two states, read from VASP's file WAVEDER. It is added up over degenerate levels, for one spin. ħ²/2m is 3.810 eV Å². Here and below, physical constants are CODATA's. V1 is the highest filled band and C1 the lowest empty one. Here a transition counts as allowed if f reaches 0.05 along some axis, as forbidden if it stays under 0.001, and as weak in between. These are the lowest at the points of the further run, among those from at most the 11 highest filled bands to at most the 7 lowest empty ones, with r²SCAN+rVV10's own energies.

At (0.333, 0.333, 0.5):

| ΔE (eV) | From | To | r² along x, y, z (Å²) | f along x | f along y | f along z | Kind |
| --- | --- | --- | --- | --- | --- | --- | --- |
| 1.874 | V1 (Au d 46%, O p 23%, Ag d 14% and Au s 11%) | C1 (V d 79% and O p 12%) | 0.0147, 0.0229, 0.0712 | 0.0073 | 0.0113 | 0.0350 | weak |
| 1.992 | V1 (Au d 46%, O p 23%, Ag d 14% and Au s 11%) | C2 (V d 76% and O p 14%) | 0.0119, 0.0047, 0.0022 | 0.0063 | 0.0024 | 0.0012 | weak |
| 2.017 | V1 (Au d 46%, O p 23%, Ag d 14% and Au s 11%) | C3 (V d 76% and O p 15%) | 0.0397, 0.0102, 0.0111 | 0.0210 | 0.0054 | 0.0059 | weak |
| 2.040 | V2 (Au d 36%, O p 27% and Ag d 18%) | C1 (V d 79% and O p 12%) | 0.0073, 0.0073, 0.0078 | 0.0039 | 0.0039 | 0.0042 | weak |
| 2.085 | V1 (Au d 46%, O p 23%, Ag d 14% and Au s 11%) | C4 (V d 78% and O p 15%) | 0.0029, 0.0197, 0.0316 | 0.0016 | 0.0108 | 0.0173 | weak |
| 2.114 | V3 (O p 32%, Ag d 32% and Au d 19%) | C1 (V d 79% and O p 12%) | 0.0093, 0.0255, 0.0243 | 0.0052 | 0.0141 | 0.0135 | weak |
| 2.117 | V1 (Au d 46%, O p 23%, Ag d 14% and Au s 11%) | C5 (V d 80% and O p 14%) | 0.0082, 0.0443, 0.0855 | 0.0046 | 0.0246 | 0.0475 | weak |
| 2.151 | V1 (Au d 46%, O p 23%, Ag d 14% and Au s 11%) | C6 (V d 76% and O p 18%) | 0.0226, 0.0162, 0.0021 | 0.0127 | 0.0092 | 0.0012 | weak |
| 2.158 | V2 (Au d 36%, O p 27% and Ag d 18%) | C2 (V d 76% and O p 14%) | 0.0073, 0.0267, 0.0033 | 0.0041 | 0.0151 | 0.0019 | weak |
| 2.158 | V4 (Ag d 31%, O p 29% and Au d 23%) | C1 (V d 79% and O p 12%) | 0.0040, 0.0048, 0.0160 | 0.0023 | 0.0027 | 0.0091 | weak |
| 2.180 | V5 (Ag d 41%, O p 31% and Au d 16%) | C1 (V d 79% and O p 12%) | 0.0259, 0.0284, 0.0019 | 0.0148 | 0.0162 | 0.0011 | weak |
| 2.183 | V2 (Au d 36%, O p 27% and Ag d 18%) | C3 (V d 76% and O p 15%) | 0.0052, 0.0694, 0.0034 | 0.0030 | 0.0397 | 0.0020 | weak |

At (-0.333, 0.333, 0.333):

| ΔE (eV) | From | To | r² along x, y, z (Å²) | f along x | f along y | f along z | Kind |
| --- | --- | --- | --- | --- | --- | --- | --- |
| 1.864 | V1 (Au d 42%, O p 24% and Ag d 18%) | C1 (V d 78% and O p 12%) | 0.0281, 0.0507, 0.0309 | 0.0138 | 0.0248 | 0.0151 | weak |
| 1.958 | V1 (Au d 42%, O p 24% and Ag d 18%) | C2 (V d 77% and O p 16%) | 0.0078, 0.0153, 0.0064 | 0.0040 | 0.0078 | 0.0033 | weak |
| 2.025 | V2 (Au d 33%, O p 29% and Ag d 21%) | C1 (V d 78% and O p 12%) | 0.0108, 0.0234, 0.0107 | 0.0057 | 0.0124 | 0.0057 | weak |
| 2.031 | V1 (Au d 42%, O p 24% and Ag d 18%) | C3 (V d 77% and O p 14%) | 0.0346, 0.0079, 0.0082 | 0.0185 | 0.0042 | 0.0044 | weak |
| 2.084 | V1 (Au d 42%, O p 24% and Ag d 18%) | C4 (V d 80% and O p 15%) | 0.0258, 0.0023, 0.0623 | 0.0141 | 0.0012 | 0.0341 | weak |
| 2.091 | V3 (O p 31%, Ag d 27% and Au d 23%) | C1 (V d 78% and O p 12%) | 0.0029, 0.0007, 0.0105 | 0.0016 | 0.0004 | 0.0058 | weak |
| 2.119 | V2 (Au d 33%, O p 29% and Ag d 21%) | C2 (V d 77% and O p 16%) | 0.0652, 0.1729, 0.0571 | 0.0363 | 0.0962 | 0.0318 | allowed |
| 2.131 | V1 (Au d 42%, O p 24% and Ag d 18%) | C5 (V d 78% and O p 16%) | 0.0048, 0.0396, 0.0641 | 0.0027 | 0.0221 | 0.0358 | weak |
| 2.146 | V4 (Ag d 42%, O p 31% and Au d 15%) | C1 (V d 78% and O p 12%) | 0.0057, 0.0479, 0.0154 | 0.0032 | 0.0270 | 0.0087 | weak |
| 2.163 | V1 (Au d 42%, O p 24% and Ag d 18%) | C6 (V d 78% and O p 17%) | 0.0281, 0.0231, 0.0250 | 0.0160 | 0.0131 | 0.0142 | weak |
| 2.185 | V3 (O p 31%, Ag d 27% and Au d 23%) | C2 (V d 77% and O p 16%) | 0.0017, 0.0149, 0.0016 | 0.0010 | 0.0085 | 0.0009 | weak |
| 2.192 | V2 (Au d 33%, O p 29% and Ag d 21%) | C3 (V d 77% and O p 14%) | 0.0014, 0.0162, 0.0013 | 0.0008 | 0.0093 | 0.0008 | weak |

At (0, 0.333, 0):

| ΔE (eV) | From | To | r² along x, y, z (Å²) | f along x | f along y | f along z | Kind |
| --- | --- | --- | --- | --- | --- | --- | --- |
| 1.932 | V1 (Au d 39%, O p 25% and Ag d 17%) | C1 (V d 78% and O p 13%) | 0.0182, 0.0052, 0.0547 | 0.0092 | 0.0027 | 0.0277 | weak |
| 1.969 | V2 (O p 29%, Au d 29% and Ag d 25%) | C1 (V d 78% and O p 13%) | 0.0047, 0.0222, 0.0290 | 0.0024 | 0.0115 | 0.0150 | weak |
| 2.014 | V1 (Au d 39%, O p 25% and Ag d 17%) | C2 (V d 78% and O p 18%) | 0.0270, 0.0823, 0.0219 | 0.0143 | 0.0435 | 0.0116 | weak |
| 2.031 | V3 (Ag d 32%, O p 29% and Au d 24%) | C1 (V d 78% and O p 13%) | 0.0020, 0.0080, 0.0163 | 0.0011 | 0.0043 | 0.0087 | weak |
| 2.050 | V2 (O p 29%, Au d 29% and Ag d 25%) | C2 (V d 78% and O p 18%) | 0.0372, 0.0308, 0.0033 | 0.0200 | 0.0166 | 0.0018 | weak |
| 2.082 | V1 (Au d 39%, O p 25% and Ag d 17%) | C3 (V d 80% and O p 13%) | 0.0088, 0.0815, 0.0051 | 0.0048 | 0.0445 | 0.0028 | weak |
| 2.087 | V4 (O p 39%, Ag d 31% and Au d 15%) | C1 (V d 78% and O p 13%) | 0.0136, 0.0876, 0.0028 | 0.0075 | 0.0480 | 0.0015 | weak |
| 2.113 | V3 (Ag d 32%, O p 29% and Au d 24%) | C2 (V d 78% and O p 18%) | 0.0083, 0.0740, 0.0074 | 0.0046 | 0.0411 | 0.0041 | weak |
| 2.119 | V2 (O p 29%, Au d 29% and Ag d 25%) | C3 (V d 80% and O p 13%) | 0.0124, 0.0208, 0.0068 | 0.0069 | 0.0115 | 0.0038 | weak |
| 2.161 | V5 (O p 34%, Ag d 27% and Au d 19%) | C1 (V d 78% and O p 13%) | 0.0208, 0.0162, 0.0175 | 0.0118 | 0.0092 | 0.0099 | weak |
| 2.163 | V1 (Au d 39%, O p 25% and Ag d 17%) | C4 (V d 80% and O p 12%) | 0.0001, 0.0022, 0.0049 | 0.0001 | 0.0013 | 0.0028 | weak |
| 2.168 | V4 (O p 39%, Ag d 31% and Au d 15%) | C2 (V d 78% and O p 18%) | 0.0070, 0.0470, 0.0356 | 0.0040 | 0.0267 | 0.0203 | weak |

At Γ:

| ΔE (eV) | From | To | r² along x, y, z (Å²) | f along x | f along y | f along z | Kind |
| --- | --- | --- | --- | --- | --- | --- | --- |
| 1.911 | V1 (Au d 35%, O p 30% and Ag d 17%) | C1 (V d 77% and O p 12%) | 0.0166, 0.0016, 0.0459 | 0.0083 | 0.0008 | 0.0230 | weak |
| 2.027 | V2 (Au d 32%, O p 27% and Ag d 22%) | C1 (V d 77% and O p 12%) | 0.0046, 0.0011, 0.0074 | 0.0025 | 0.0006 | 0.0040 | weak |
| 2.051 | V1 (Au d 35%, O p 30% and Ag d 17%) | C2 (V d 79% and O p 15%) | 0.0002, 0.0214, 0.0295 | 0.0001 | 0.0115 | 0.0159 | weak |
| 2.066 | V1 (Au d 35%, O p 30% and Ag d 17%) | C3 (V d 76% and O p 17%) | 0.0628, 0.0585, 0.0162 | 0.0340 | 0.0317 | 0.0088 | weak |
| 2.079 | V3 (Ag d 36%, O p 28% and Au d 21%) | C1 (V d 77% and O p 12%) | 0.0037, 0.0047, 0.0173 | 0.0020 | 0.0026 | 0.0095 | weak |
| 2.152 | V1 (Au d 35%, O p 30% and Ag d 17%) | C4 (V d 80% and O p 13%) | 0.0068, 0.0120, 0.0247 | 0.0038 | 0.0068 | 0.0139 | weak |
| 2.154 | V4 (O p 31%, Ag d 30% and Au d 20%) | C1 (V d 77% and O p 12%) | 0.0006, 0.0190, 0.0005 | 0.0003 | 0.0107 | 0.0003 | weak |
| 2.167 | V2 (Au d 32%, O p 27% and Ag d 22%) | C2 (V d 79% and O p 15%) | 0.0005, 0.0026, 0.0120 | 0.0003 | 0.0015 | 0.0068 | weak |
| 2.182 | V2 (Au d 32%, O p 27% and Ag d 22%) | C3 (V d 76% and O p 17%) | 0.0118, 0.0001, 0.0078 | 0.0068 | 0.0001 | 0.0044 | weak |
| 2.198 | V1 (Au d 35%, O p 30% and Ag d 17%) | C5 (V d 79% and O p 15%) | 0.0090, 0.0146, 0.0358 | 0.0052 | 0.0084 | 0.0207 | weak |
| 2.206 | V1 (Au d 35%, O p 30% and Ag d 17%) | C6 (V d 77% and O p 15%) | 0.0024, 0.0350, 0.0130 | 0.0014 | 0.0203 | 0.0075 | weak |
| 2.219 | V3 (Ag d 36%, O p 28% and Au d 21%) | C2 (V d 79% and O p 15%) | 0.0128, 0.0198, 0.0006 | 0.0075 | 0.0115 | 0.0004 | weak |

The lowest transition, at (-0.333, 0.333, 0.333), goes from Au d 42%, O p 24% and Ag d 18% to V d 78% and O p 12%. It is weak, with f = 0.025 along y. The lowest allowed one at the points listed lies 0.255 eV higher, at (-0.333, 0.333, 0.333).

#### The spectrum

These are rows of VASP's imaginary part, every 0.1 eV and then every 0.5, on the 3×3×2 mesh, from just under the gap, before any shift.

```
  frequency dependent IMAGINARY DIELECTRIC FUNCTION (independent particle, no local field effects) density-density
     E(ev)      X         Y         Z
    1.600000    0.000024    0.000025    0.000058
    1.700000    0.002445    0.002671    0.005941
    1.800000    0.040681    0.048430    0.101687
    1.900000    0.177907    0.253472    0.411126
    2.000000    0.477922    0.904088    0.905436
    2.100000    0.881571    2.089150    1.567576
    2.200000    1.244180    3.052955    2.144375
    2.300000    1.478840    4.281732    2.771765
    2.400000    1.713215    4.881309    3.243574
    2.500000    2.148127    5.060618    3.560041
    2.600000    2.791128    5.794919    3.969745
    2.700000    3.380132    6.675572    4.442701
    2.800000    3.765964    6.500777    5.070102
    2.900000    4.276598    6.655073    5.532345
    3.000000    4.804077    7.048260    5.662842
    3.100000    5.276936    7.347141    5.525331
    3.200000    5.419086    7.742570    5.802443
    3.300000    5.490740    8.570999    6.298650
    3.400000    5.482417    8.756322    6.494047
    3.500000    5.636404    8.244251    6.815529
    3.600000    5.721643    7.550175    7.412866
    3.700000    5.473550    7.069229    8.029210
    3.800000    5.027939    6.561793    7.769369
    3.900000    4.961825    6.178458    7.294987
    4.000000    4.905845    6.071972    6.795262
    4.100000    4.932379    5.940602    6.828311
    4.200000    4.910627    5.706145    6.461531
    4.300000    5.038176    5.461856    6.538170
    4.400000    5.235898    5.047076    6.502283
    4.500000    5.524752    4.992003    5.661583
    4.600000    5.892692    5.196812    4.998635
    4.700000    6.190650    5.303825    4.639944
    4.800000    6.490326    5.412961    4.481623
    4.900000    6.692510    5.517455    4.329347
    5.000000    6.677136    5.329356    4.244028
    5.100000    6.463149    5.232481    4.254644
    5.200000    6.436826    5.217864    4.338107
    5.300000    6.533648    5.090318    4.143693
    5.400000    6.571108    5.105782    4.178635
    5.500000    6.596843    5.205494    4.363670
    5.600000    6.427287    5.386996    4.509169
    5.700000    6.320308    5.475679    4.669602
    5.800000    6.475013    5.401066    4.776629
    5.900000    6.593122    5.307490    4.904738
    6.000000    6.281665    5.471592    5.206218
    6.100000    6.171306    5.644597    5.440095
    6.200000    6.211196    5.669311    5.677050
    6.300000    6.165560    5.726231    5.852439
    6.400000    5.975036    5.654858    5.983569
    6.500000    6.022608    5.677463    6.145820
    6.600000    6.222267    5.710728    5.997917
    6.700000    5.927424    5.534844    5.596141
    6.800000    5.824728    5.398583    5.291526
    6.900000    6.084254    5.442314    4.982273
    7.000000    6.312379    5.401187    4.773226
    7.100000    6.380401    5.355521    4.791569
    7.200000    6.222150    5.111081    4.616601
    7.300000    5.894971    4.780045    4.195661
    7.400000    5.581447    4.514684    3.941399
    7.500000    5.189762    4.261216    3.856939
    7.600000    4.897067    4.210202    3.884506
    7.700000    4.732134    4.149103    3.918562
    7.800000    4.657926    4.111068    3.766230
    7.900000    4.597529    3.987410    3.536386
    8.000000    4.461512    3.952552    3.467851
    8.100000    4.393129    3.764684    3.611713
    8.200000    4.237847    3.602144    3.738805
    8.300000    4.096735    3.482529    3.619280
    8.400000    3.862054    3.345801    3.500898
    8.500000    3.607627    3.190948    3.420295
    8.600000    3.462409    3.101979    3.303787
    8.700000    3.258600    2.915961    3.028117
    8.800000    2.955970    2.764893    2.693290
    8.900000    2.776663    2.692924    2.513202
    9.000000    2.665755    2.523733    2.389695
    9.100000    2.747780    2.390883    2.410958
    9.200000    2.831410    2.411794    2.463593
    9.300000    2.705891    2.336232    2.186593
    9.400000    2.534165    2.206170    1.887678
    9.500000    2.316654    2.104311    1.853782
    9.600000    2.253290    2.093220    1.844067
    9.700000    2.174910    2.066575    1.789937
    9.800000    1.991813    1.953064    1.608776
    9.900000    1.906088    1.960897    1.579196
   10.000000    1.911304    1.918202    1.683259
   10.100000    1.854012    1.803662    1.668167
   10.200000    1.776682    1.756687    1.597856
   10.300000    1.702736    1.775784    1.480719
   10.400000    1.628070    1.783007    1.459124
   10.500000    1.610607    1.819010    1.476046
   10.600000    1.567158    1.737738    1.475352
   10.700000    1.498932    1.674273    1.480050
   10.800000    1.468879    1.631379    1.505267
   10.900000    1.428794    1.601927    1.524100
   11.000000    1.381738    1.551091    1.461673
   11.100000    1.359698    1.458459    1.375896
   11.200000    1.356609    1.395146    1.386808
   11.300000    1.356221    1.365685    1.442410
   11.400000    1.337604    1.329376    1.482559
   11.500000    1.361951    1.279512    1.418466
   11.600000    1.411377    1.290168    1.373189
   11.700000    1.391576    1.296172    1.313264
   11.800000    1.356752    1.274051    1.289646
   12.000000    1.382207    1.276327    1.302580
   12.500000    1.137108    1.174815    1.280523
   13.000000    1.052386    1.141115    1.202766
   13.500000    0.993655    1.096703    1.104877
   14.000000    1.004555    1.117388    1.105551
   14.500000    1.072356    1.183084    1.067316
   15.000000    1.071516    1.082698    1.012374
   15.500000    1.091698    1.170672    1.059487
   16.000000    1.084275    1.112374    1.043350
   16.500000    1.108772    1.171228    1.009613
   17.000000    1.126568    1.083459    1.065452
   17.500000    1.154517    1.068390    1.098211
   18.000000    1.170702    1.093551    1.177135
   18.500000    1.145158    1.051226    1.182937
   19.000000    1.097958    1.067466    1.194757
   19.500000    1.113405    1.151206    1.234311
   20.000000    1.095069    1.290511    1.255488
   20.500000    1.232654    1.495490    1.568291
   21.000000    1.520784    1.606772    1.822332
   21.500000    1.469510    1.409086    1.384994
   22.000000    1.421944    1.416731    1.280221
   22.500000    1.262409    1.452563    1.337664
   23.000000    1.164194    1.466872    1.369546
   23.500000    1.423237    1.122115    1.272386
```

Every transition under 30 eV was moved up by the 0.823 eV that brings the gap to HSE06's, with its dipole kept, and ε₁ was found again. That takes the mean static permittivity from 6.67 to 5.84, with principal values from 5.46 to 6.41.

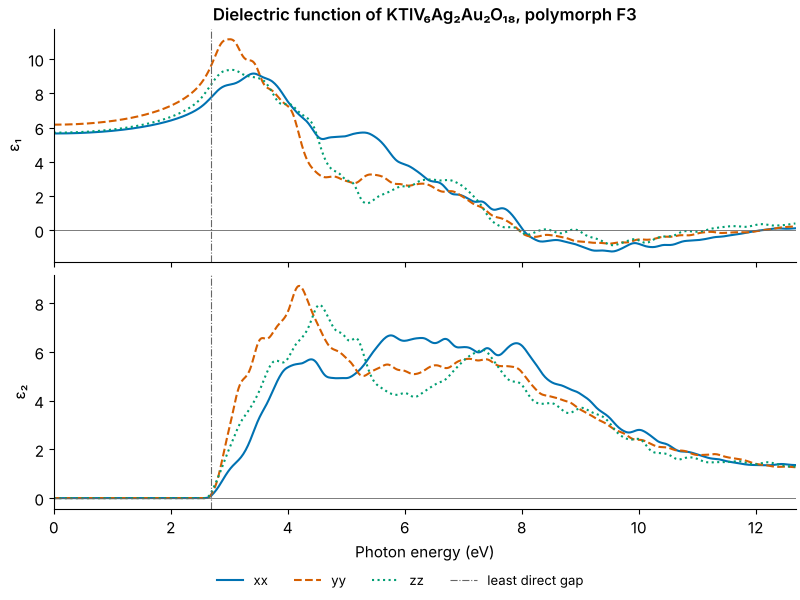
The real (top) and imaginary (bottom) diagonal parts of the dielectric tensor from independent transitions in r²SCAN+rVV10, moved up by 0.82 eV to HSE06's gap, smoothed by 0.05 eV.

The table gives the tensor that results, in the axes above, each value as a mean over 0.02 eV. The complex index is n + ik = √ε, the absorption coefficient is α = 4πk/λ, and the reflectance face on is |(√ε − 1)/(√ε + 1)|². In the table n, k and α are those of the mean of the tensor's diagonal, and R is the mean over its three principal polarisations.

| Energy (eV) | ε₁ xx | ε₁ yy | ε₁ zz | ε₁ xy | ε₁ xz | ε₁ yz | ε₂ xx | ε₂ yy | ε₂ zz | ε₂ xy | ε₂ xz | ε₂ yz | n | k | α (1/µm) | R (%) |
| --- | --- | --- | --- | --- | --- | --- | --- | --- | --- | --- | --- | --- | --- | --- | --- | --- |
| 0.0 | 5.65 | 6.17 | 5.70 | -0.03 | -0.06 | 0.41 | 0.00 | 0.00 | 0.00 | 0.00 | 0.00 | 0.00 | 2.417 | 0.000 | 0.00 | 17.2 |
| 0.5 | 5.69 | 6.22 | 5.75 | -0.03 | -0.06 | 0.42 | 0.00 | 0.00 | 0.00 | 0.00 | 0.00 | 0.00 | 2.426 | 0.000 | 0.00 | 17.3 |
| 1.0 | 5.81 | 6.38 | 5.88 | -0.03 | -0.07 | 0.44 | 0.00 | 0.00 | 0.00 | 0.00 | 0.00 | 0.00 | 2.455 | 0.000 | 0.00 | 17.7 |
| 1.5 | 6.03 | 6.70 | 6.15 | -0.05 | -0.09 | 0.48 | 0.00 | 0.00 | 0.00 | 0.00 | 0.00 | 0.00 | 2.508 | 0.000 | 0.00 | 18.4 |
| 1.7 | 6.16 | 6.89 | 6.30 | -0.05 | -0.10 | 0.50 | 0.00 | 0.00 | 0.00 | 0.00 | 0.00 | 0.00 | 2.540 | 0.000 | 0.00 | 18.9 |
| 1.8 | 6.23 | 7.00 | 6.40 | -0.06 | -0.11 | 0.52 | 0.00 | 0.00 | 0.00 | 0.00 | 0.00 | 0.00 | 2.558 | 0.000 | 0.00 | 19.1 |
| 1.9 | 6.32 | 7.13 | 6.50 | -0.07 | -0.12 | 0.54 | 0.00 | 0.00 | 0.00 | 0.00 | 0.00 | 0.00 | 2.578 | 0.000 | 0.00 | 19.4 |
| 2.0 | 6.41 | 7.27 | 6.62 | -0.07 | -0.13 | 0.55 | 0.00 | 0.00 | 0.00 | 0.00 | 0.00 | 0.00 | 2.601 | 0.000 | 0.00 | 19.7 |
| 2.1 | 6.52 | 7.44 | 6.76 | -0.08 | -0.15 | 0.58 | 0.00 | 0.00 | 0.00 | 0.00 | 0.00 | 0.00 | 2.628 | 0.000 | 0.00 | 20.1 |
| 2.2 | 6.64 | 7.63 | 6.92 | -0.10 | -0.17 | 0.61 | 0.00 | 0.00 | 0.00 | 0.00 | 0.00 | 0.00 | 2.658 | 0.000 | 0.00 | 20.5 |
| 2.3 | 6.78 | 7.86 | 7.10 | -0.11 | -0.19 | 0.64 | 0.00 | 0.00 | 0.00 | 0.00 | 0.00 | 0.00 | 2.692 | 0.000 | 0.00 | 20.9 |
| 2.4 | 6.95 | 8.14 | 7.33 | -0.13 | -0.23 | 0.68 | 0.00 | 0.00 | 0.00 | 0.00 | 0.00 | 0.00 | 2.734 | 0.000 | 0.00 | 21.5 |
| 2.5 | 7.16 | 8.49 | 7.63 | -0.17 | -0.28 | 0.73 | 0.00 | 0.00 | 0.00 | 0.00 | 0.00 | 0.00 | 2.786 | 0.000 | 0.00 | 22.2 |
| 2.6 | 7.44 | 8.98 | 8.06 | -0.22 | -0.36 | 0.80 | 0.00 | 0.00 | 0.00 | 0.00 | 0.00 | 0.00 | 2.857 | 0.000 | 0.00 | 23.1 |
| 2.7 | 7.79 | 9.66 | 8.58 | -0.29 | -0.44 | 0.93 | 0.13 | 0.18 | 0.32 | -0.07 | -0.10 | 0.02 | 2.946 | 0.036 | 0.98 | 24.2 |
| 2.8 | 8.17 | 10.55 | 9.03 | -0.34 | -0.53 | 1.08 | 0.39 | 0.69 | 0.78 | -0.16 | -0.21 | 0.12 | 3.043 | 0.101 | 2.88 | 25.4 |
| 2.9 | 8.42 | 11.13 | 9.32 | -0.34 | -0.57 | 1.20 | 0.80 | 1.83 | 1.43 | -0.29 | -0.46 | 0.35 | 3.110 | 0.217 | 6.39 | 26.3 |
| 3.0 | 8.51 | 11.16 | 9.35 | -0.29 | -0.38 | 1.08 | 1.17 | 2.84 | 2.03 | -0.42 | -0.66 | 0.57 | 3.127 | 0.322 | 9.79 | 26.8 |
| 3.1 | 8.57 | 11.10 | 9.38 | -0.18 | -0.22 | 1.04 | 1.43 | 4.00 | 2.62 | -0.56 | -0.73 | 0.60 | 3.141 | 0.427 | 13.41 | 27.4 |
| 3.2 | 8.75 | 10.30 | 9.17 | 0.04 | -0.02 | 1.02 | 1.66 | 4.83 | 3.16 | -0.55 | -0.74 | 0.75 | 3.110 | 0.517 | 16.78 | 27.5 |
| 3.3 | 9.01 | 9.90 | 9.01 | 0.04 | 0.08 | 1.02 | 2.04 | 4.98 | 3.48 | -0.49 | -0.68 | 0.85 | 3.102 | 0.564 | 18.86 | 27.7 |
| 3.4 | 9.19 | 9.96 | 8.96 | 0.17 | 0.20 | 0.93 | 2.62 | 5.56 | 3.85 | -0.64 | -0.70 | 1.07 | 3.127 | 0.641 | 22.08 | 28.3 |
| 3.5 | 9.08 | 9.30 | 8.89 | 0.50 | 0.37 | 0.81 | 3.25 | 6.55 | 4.31 | -0.47 | -0.61 | 1.15 | 3.108 | 0.757 | 26.84 | 28.8 |
| 3.6 | 8.89 | 8.39 | 8.75 | 0.42 | 0.48 | 0.71 | 3.68 | 6.54 | 4.91 | -0.13 | -0.45 | 1.39 | 3.059 | 0.824 | 30.08 | 28.8 |
| 3.7 | 8.80 | 8.27 | 8.27 | 0.17 | 0.52 | 0.33 | 4.15 | 6.58 | 5.47 | -0.17 | -0.26 | 1.46 | 3.039 | 0.888 | 33.31 | 29.0 |
| 3.8 | 8.50 | 7.94 | 7.63 | 0.25 | 0.39 | 0.24 | 4.71 | 7.02 | 5.70 | -0.35 | -0.02 | 1.35 | 2.994 | 0.971 | 37.38 | 29.2 |
| 3.9 | 8.06 | 7.52 | 7.32 | 0.41 | 0.17 | 0.04 | 5.17 | 7.27 | 5.52 | -0.33 | -0.02 | 1.51 | 2.944 | 1.017 | 40.20 | 29.1 |
| 4.0 | 7.50 | 7.28 | 7.42 | 0.53 | 0.01 | -0.24 | 5.37 | 7.56 | 5.67 | -0.20 | -0.01 | 1.37 | 2.921 | 1.062 | 43.06 | 29.3 |
| 4.1 | 7.10 | 6.82 | 7.26 | 0.47 | -0.19 | -0.36 | 5.48 | 8.39 | 6.21 | -0.07 | -0.29 | 1.35 | 2.897 | 1.155 | 48.01 | 29.9 |
| 4.2 | 6.72 | 5.46 | 6.85 | 0.53 | -0.01 | -0.69 | 5.50 | 8.82 | 6.47 | -0.06 | -0.51 | 1.33 | 2.806 | 1.236 | 52.60 | 30.2 |
| 4.3 | 6.48 | 4.30 | 6.64 | 0.50 | 0.11 | -1.08 | 5.59 | 8.38 | 6.74 | 0.17 | -0.54 | 1.05 | 2.722 | 1.268 | 55.25 | 30.2 |
| 4.4 | 6.04 | 3.68 | 6.41 | 0.30 | 0.20 | -1.24 | 5.74 | 7.70 | 7.25 | 0.14 | -0.59 | 0.50 | 2.657 | 1.298 | 57.88 | 30.0 |
| 4.5 | 5.49 | 3.34 | 5.59 | 0.41 | 0.36 | -1.06 | 5.57 | 7.20 | 7.97 | 0.05 | -0.65 | 0.03 | 2.572 | 1.344 | 61.31 | 29.8 |
| 4.6 | 5.28 | 3.09 | 4.40 | 0.47 | 0.53 | -0.74 | 5.11 | 6.68 | 7.87 | 0.24 | -0.60 | -0.27 | 2.457 | 1.333 | 62.17 | 28.8 |
| 4.7 | 5.43 | 3.10 | 3.73 | 0.34 | 0.68 | -0.37 | 4.94 | 6.23 | 7.38 | 0.36 | -0.50 | -0.31 | 2.398 | 1.290 | 61.43 | 27.9 |
| 4.8 | 5.44 | 3.17 | 3.44 | 0.24 | 0.74 | -0.25 | 4.92 | 6.08 | 6.89 | 0.33 | -0.35 | -0.22 | 2.367 | 1.259 | 61.27 | 27.3 |
| 4.9 | 5.47 | 3.00 | 3.31 | 0.26 | 0.79 | -0.07 | 4.94 | 5.99 | 6.83 | 0.39 | -0.27 | -0.35 | 2.349 | 1.260 | 62.58 | 27.2 |
| 5.0 | 5.49 | 2.89 | 2.85 | 0.17 | 0.92 | 0.20 | 4.91 | 5.74 | 6.54 | 0.50 | -0.09 | -0.08 | 2.300 | 1.245 | 63.10 | 26.8 |
| 5.1 | 5.62 | 2.75 | 2.93 | 0.00 | 0.79 | -0.09 | 5.00 | 5.54 | 6.45 | 0.60 | 0.22 | 0.00 | 2.299 | 1.232 | 63.66 | 26.5 |
| 5.2 | 5.69 | 2.78 | 2.18 | -0.25 | 0.59 | 0.04 | 5.19 | 5.11 | 6.65 | 0.59 | 0.17 | -0.35 | 2.261 | 1.250 | 65.86 | 26.7 |
| 5.3 | 5.72 | 3.13 | 1.56 | -0.51 | 0.62 | 0.44 | 5.45 | 4.97 | 5.85 | 0.49 | 0.21 | -0.34 | 2.225 | 1.218 | 65.44 | 26.3 |
| 5.4 | 5.66 | 3.28 | 1.58 | -0.74 | 0.49 | 0.69 | 5.81 | 5.15 | 5.12 | 0.18 | 0.30 | -0.02 | 2.227 | 1.204 | 65.87 | 26.1 |
| 5.5 | 5.44 | 3.24 | 1.87 | -0.65 | 0.39 | 0.65 | 6.12 | 5.28 | 4.68 | -0.23 | 0.22 | 0.27 | 2.228 | 1.203 | 67.04 | 25.5 |
| 5.6 | 5.17 | 3.18 | 2.07 | -0.46 | 0.42 | 0.53 | 6.43 | 5.38 | 4.53 | -0.31 | 0.17 | 0.43 | 2.229 | 1.223 | 69.39 | 25.5 |
| 5.7 | 4.75 | 2.97 | 2.19 | -0.47 | 0.45 | 0.41 | 6.66 | 5.52 | 4.36 | -0.51 | 0.19 | 0.50 | 2.205 | 1.249 | 72.18 | 25.5 |
| 5.8 | 4.27 | 2.70 | 2.36 | -0.17 | 0.48 | 0.30 | 6.69 | 5.38 | 4.25 | -0.69 | 0.25 | 0.53 | 2.166 | 1.257 | 73.87 | 25.1 |
| 5.9 | 3.96 | 2.72 | 2.55 | -0.02 | 0.43 | 0.28 | 6.50 | 5.23 | 4.23 | -0.67 | 0.35 | 0.45 | 2.148 | 1.239 | 74.09 | 24.6 |
| 6.0 | 3.86 | 2.63 | 2.57 | 0.20 | 0.33 | 0.36 | 6.44 | 5.25 | 4.35 | -0.76 | 0.38 | 0.51 | 2.141 | 1.249 | 75.98 | 24.8 |
| 6.1 | 3.71 | 2.60 | 2.53 | 0.49 | 0.30 | 0.32 | 6.51 | 5.09 | 4.19 | -0.68 | 0.31 | 0.66 | 2.119 | 1.242 | 76.81 | 24.5 |
| 6.2 | 3.47 | 2.69 | 2.80 | 0.67 | 0.29 | 0.19 | 6.56 | 5.09 | 4.13 | -0.42 | 0.41 | 0.70 | 2.126 | 1.237 | 77.76 | 24.5 |
| 6.3 | 3.23 | 2.74 | 2.94 | 0.64 | 0.14 | 0.15 | 6.59 | 5.18 | 4.32 | -0.20 | 0.40 | 0.72 | 2.132 | 1.257 | 80.26 | 24.9 |
| 6.4 | 2.91 | 2.68 | 2.97 | 0.59 | 0.07 | 0.09 | 6.49 | 5.36 | 4.48 | -0.15 | 0.28 | 0.82 | 2.122 | 1.283 | 83.21 | 25.3 |
| 6.5 | 2.84 | 2.50 | 2.96 | 0.65 | 0.13 | -0.09 | 6.33 | 5.46 | 4.64 | -0.06 | 0.20 | 0.90 | 2.110 | 1.298 | 85.52 | 25.6 |
| 6.6 | 2.81 | 2.27 | 2.89 | 0.62 | 0.19 | -0.33 | 6.42 | 5.43 | 4.76 | 0.04 | 0.19 | 0.82 | 2.098 | 1.320 | 88.31 | 26.0 |
| 6.7 | 2.48 | 2.25 | 2.94 | 0.65 | 0.27 | -0.41 | 6.59 | 5.31 | 4.85 | 0.14 | 0.32 | 0.66 | 2.085 | 1.339 | 90.92 | 26.4 |
| 6.8 | 2.09 | 2.31 | 2.93 | 0.54 | 0.07 | -0.49 | 6.36 | 5.40 | 5.14 | 0.29 | 0.40 | 0.58 | 2.072 | 1.359 | 93.69 | 26.7 |
| 6.9 | 2.11 | 2.16 | 2.77 | 0.46 | -0.04 | -0.62 | 6.16 | 5.62 | 5.38 | 0.27 | 0.26 | 0.42 | 2.065 | 1.385 | 96.84 | 27.2 |
| 7.0 | 2.01 | 1.95 | 2.57 | 0.48 | -0.04 | -0.63 | 6.21 | 5.68 | 5.64 | 0.32 | 0.15 | 0.11 | 2.050 | 1.424 | 101.06 | 27.8 |
| 7.1 | 1.82 | 1.71 | 2.26 | 0.39 | 0.00 | -0.44 | 6.19 | 5.74 | 5.83 | 0.43 | 0.05 | -0.11 | 2.019 | 1.466 | 105.48 | 28.4 |
| 7.2 | 1.62 | 1.48 | 1.91 | 0.26 | 0.09 | -0.20 | 6.03 | 5.66 | 5.96 | 0.42 | -0.04 | -0.22 | 1.973 | 1.491 | 108.83 | 28.7 |
| 7.3 | 1.73 | 1.39 | 1.53 | 0.18 | 0.26 | 0.09 | 5.96 | 5.65 | 6.09 | 0.36 | -0.05 | -0.18 | 1.955 | 1.509 | 111.61 | 29.0 |
| 7.4 | 1.53 | 1.13 | 0.92 | 0.19 | 0.33 | 0.22 | 6.22 | 5.73 | 6.05 | 0.25 | 0.06 | 0.01 | 1.912 | 1.569 | 117.68 | 30.2 |
| 7.5 | 1.16 | 0.83 | 0.50 | 0.29 | 0.36 | 0.28 | 6.02 | 5.58 | 5.71 | 0.28 | 0.07 | 0.12 | 1.825 | 1.581 | 120.15 | 30.5 |
| 7.6 | 1.25 | 0.74 | 0.28 | 0.27 | 0.47 | 0.30 | 5.81 | 5.41 | 5.36 | 0.36 | 0.15 | 0.28 | 1.780 | 1.553 | 119.60 | 30.1 |
| 7.7 | 1.31 | 0.65 | 0.16 | 0.23 | 0.51 | 0.25 | 6.02 | 5.43 | 5.04 | 0.36 | 0.29 | 0.40 | 1.767 | 1.555 | 121.35 | 30.2 |
| 7.8 | 1.05 | 0.44 | 0.19 | 0.28 | 0.48 | 0.19 | 6.27 | 5.40 | 4.79 | 0.40 | 0.48 | 0.45 | 1.743 | 1.574 | 124.44 | 30.6 |
| 7.9 | 0.63 | 0.19 | 0.17 | 0.22 | 0.32 | 0.20 | 6.38 | 5.38 | 4.79 | 0.54 | 0.59 | 0.56 | 1.711 | 1.612 | 129.07 | 31.3 |
| 8.0 | 0.12 | -0.17 | -0.12 | 0.10 | 0.21 | 0.01 | 6.30 | 5.20 | 4.69 | 0.56 | 0.58 | 0.66 | 1.634 | 1.651 | 133.86 | 32.3 |
| 8.1 | -0.29 | -0.35 | -0.30 | -0.02 | 0.16 | -0.06 | 5.97 | 4.85 | 4.29 | 0.55 | 0.59 | 0.56 | 1.539 | 1.637 | 134.35 | 32.4 |
| 8.2 | -0.49 | -0.39 | -0.16 | -0.11 | 0.07 | -0.06 | 5.63 | 4.57 | 3.97 | 0.43 | 0.64 | 0.61 | 1.482 | 1.594 | 132.48 | 31.6 |
| 8.3 | -0.67 | -0.36 | 0.00 | -0.05 | -0.08 | -0.20 | 5.29 | 4.30 | 3.87 | 0.35 | 0.62 | 0.61 | 1.442 | 1.557 | 130.97 | 30.8 |
| 8.4 | -0.64 | -0.25 | 0.07 | 0.00 | -0.14 | -0.21 | 4.95 | 4.21 | 3.87 | 0.37 | 0.48 | 0.51 | 1.428 | 1.521 | 129.49 | 30.1 |
| 8.5 | -0.60 | -0.29 | 0.01 | 0.00 | -0.09 | -0.21 | 4.76 | 4.17 | 3.92 | 0.43 | 0.45 | 0.56 | 1.415 | 1.515 | 130.48 | 30.0 |
| 8.6 | -0.55 | -0.33 | -0.15 | -0.02 | -0.11 | -0.30 | 4.67 | 4.12 | 3.82 | 0.47 | 0.48 | 0.57 | 1.391 | 1.510 | 131.61 | 30.1 |
| 8.7 | -0.63 | -0.42 | -0.19 | -0.11 | -0.17 | -0.38 | 4.62 | 4.01 | 3.59 | 0.57 | 0.51 | 0.55 | 1.357 | 1.501 | 132.38 | 30.0 |
| 8.8 | -0.72 | -0.47 | -0.03 | -0.25 | -0.28 | -0.49 | 4.49 | 3.97 | 3.46 | 0.53 | 0.45 | 0.49 | 1.339 | 1.483 | 132.30 | 29.6 |
| 8.9 | -0.78 | -0.64 | 0.07 | -0.34 | -0.31 | -0.55 | 4.41 | 3.81 | 3.57 | 0.49 | 0.37 | 0.32 | 1.324 | 1.484 | 133.85 | 30.0 |
| 9.0 | -0.93 | -0.65 | -0.05 | -0.43 | -0.33 | -0.47 | 4.29 | 3.63 | 3.73 | 0.40 | 0.28 | 0.19 | 1.299 | 1.495 | 136.35 | 30.7 |
| 9.1 | -1.03 | -0.68 | -0.32 | -0.49 | -0.28 | -0.39 | 4.13 | 3.51 | 3.66 | 0.29 | 0.24 | 0.16 | 1.256 | 1.501 | 138.40 | 31.3 |
| 9.2 | -1.19 | -0.73 | -0.41 | -0.48 | -0.32 | -0.34 | 3.93 | 3.38 | 3.52 | 0.16 | 0.22 | 0.17 | 1.207 | 1.494 | 139.35 | 31.8 |
| 9.3 | -1.19 | -0.73 | -0.51 | -0.45 | -0.31 | -0.36 | 3.65 | 3.22 | 3.43 | 0.06 | 0.13 | 0.20 | 1.165 | 1.473 | 138.82 | 31.9 |
| 9.4 | -1.18 | -0.74 | -0.67 | -0.36 | -0.25 | -0.39 | 3.49 | 3.12 | 3.34 | -0.01 | 0.06 | 0.09 | 1.133 | 1.465 | 139.58 | 32.3 |
| 9.5 | -1.24 | -0.80 | -0.86 | -0.30 | -0.17 | -0.25 | 3.32 | 2.96 | 3.10 | 0.00 | 0.07 | 0.03 | 1.075 | 1.455 | 140.12 | 33.0 |
| 9.6 | -1.23 | -0.73 | -0.88 | -0.28 | -0.15 | -0.19 | 3.03 | 2.79 | 2.77 | -0.02 | 0.10 | 0.12 | 1.016 | 1.407 | 136.94 | 32.7 |
| 9.7 | -1.08 | -0.70 | -0.74 | -0.25 | -0.15 | -0.21 | 2.81 | 2.72 | 2.55 | -0.04 | 0.10 | 0.15 | 0.995 | 1.353 | 133.01 | 31.4 |
| 9.8 | -0.91 | -0.73 | -0.64 | -0.21 | -0.13 | -0.22 | 2.68 | 2.58 | 2.42 | -0.04 | 0.10 | 0.17 | 0.978 | 1.309 | 130.01 | 30.4 |
| 9.9 | -0.73 | -0.62 | -0.50 | -0.20 | -0.12 | -0.27 | 2.72 | 2.41 | 2.39 | -0.05 | 0.12 | 0.14 | 0.990 | 1.264 | 126.88 | 28.7 |
| 10.0 | -0.78 | -0.51 | -0.56 | -0.16 | -0.12 | -0.17 | 2.83 | 2.40 | 2.46 | -0.09 | 0.11 | 0.07 | 1.005 | 1.276 | 129.30 | 28.7 |
| 10.1 | -0.92 | -0.56 | -0.77 | -0.08 | -0.09 | -0.09 | 2.74 | 2.36 | 2.27 | -0.08 | 0.15 | 0.20 | 0.954 | 1.288 | 131.87 | 30.3 |
| 10.2 | -0.98 | -0.55 | -0.66 | -0.03 | -0.13 | -0.20 | 2.58 | 2.23 | 1.93 | 0.00 | 0.19 | 0.30 | 0.903 | 1.244 | 128.58 | 29.8 |
| 10.3 | -0.98 | -0.47 | -0.45 | -0.08 | -0.18 | -0.29 | 2.37 | 2.12 | 1.85 | 0.07 | 0.18 | 0.25 | 0.887 | 1.191 | 124.36 | 28.3 |
| 10.4 | -0.85 | -0.38 | -0.37 | -0.12 | -0.20 | -0.30 | 2.26 | 2.09 | 1.84 | 0.07 | 0.14 | 0.21 | 0.895 | 1.154 | 121.61 | 26.9 |
| 10.5 | -0.86 | -0.38 | -0.36 | -0.17 | -0.21 | -0.30 | 2.21 | 2.09 | 1.81 | 0.07 | 0.11 | 0.19 | 0.887 | 1.149 | 122.24 | 27.0 |
| 10.6 | -0.84 | -0.37 | -0.34 | -0.20 | -0.20 | -0.33 | 2.03 | 1.98 | 1.65 | 0.02 | 0.11 | 0.20 | 0.848 | 1.112 | 119.46 | 26.7 |
| 10.7 | -0.70 | -0.27 | -0.13 | -0.19 | -0.22 | -0.39 | 1.91 | 1.95 | 1.56 | -0.03 | 0.09 | 0.16 | 0.859 | 1.052 | 114.08 | 24.6 |
| 10.8 | -0.61 | -0.30 | -0.03 | -0.18 | -0.23 | -0.38 | 1.92 | 1.94 | 1.67 | -0.08 | 0.06 | 0.06 | 0.881 | 1.045 | 114.35 | 24.2 |
| 10.9 | -0.61 | -0.29 | -0.07 | -0.11 | -0.21 | -0.33 | 1.87 | 1.83 | 1.68 | -0.12 | 0.02 | 0.03 | 0.866 | 1.035 | 114.34 | 24.3 |
| 11.0 | -0.58 | -0.19 | -0.09 | -0.05 | -0.19 | -0.29 | 1.80 | 1.76 | 1.62 | -0.09 | 0.00 | 0.01 | 0.855 | 1.009 | 112.47 | 23.6 |
| 11.1 | -0.53 | -0.12 | -0.05 | -0.03 | -0.15 | -0.25 | 1.72 | 1.78 | 1.50 | -0.07 | -0.01 | 0.03 | 0.850 | 0.980 | 110.20 | 22.6 |
| 11.2 | -0.47 | -0.09 | 0.06 | -0.01 | -0.14 | -0.25 | 1.64 | 1.78 | 1.46 | -0.04 | 0.01 | 0.05 | 0.857 | 0.949 | 107.72 | 21.4 |
| 11.3 | -0.39 | -0.10 | 0.14 | 0.00 | -0.13 | -0.26 | 1.61 | 1.82 | 1.47 | 0.00 | 0.00 | 0.06 | 0.872 | 0.938 | 107.40 | 20.7 |
| 11.4 | -0.38 | -0.17 | 0.17 | -0.03 | -0.11 | -0.27 | 1.59 | 1.76 | 1.48 | 0.03 | 0.03 | 0.05 | 0.862 | 0.932 | 107.73 | 20.8 |
| 11.5 | -0.33 | -0.15 | 0.22 | -0.05 | -0.16 | -0.28 | 1.51 | 1.68 | 1.47 | 0.03 | 0.05 | 0.03 | 0.858 | 0.907 | 105.72 | 20.2 |
| 11.6 | -0.27 | -0.12 | 0.25 | -0.07 | -0.16 | -0.27 | 1.47 | 1.64 | 1.50 | 0.01 | 0.00 | 0.01 | 0.863 | 0.891 | 104.71 | 19.6 |
| 11.7 | -0.23 | -0.11 | 0.24 | -0.03 | -0.14 | -0.26 | 1.44 | 1.61 | 1.52 | -0.01 | -0.01 | 0.00 | 0.863 | 0.882 | 104.64 | 19.4 |
| 11.8 | -0.17 | -0.12 | 0.19 | -0.01 | -0.13 | -0.25 | 1.39 | 1.57 | 1.48 | 0.03 | -0.01 | -0.01 | 0.851 | 0.870 | 104.07 | 19.1 |
| 11.9 | -0.10 | -0.12 | 0.22 | -0.04 | -0.12 | -0.25 | 1.36 | 1.48 | 1.39 | 0.07 | -0.02 | -0.03 | 0.841 | 0.840 | 101.27 | 18.3 |
| 12.0 | -0.04 | -0.06 | 0.32 | -0.07 | -0.11 | -0.21 | 1.36 | 1.40 | 1.38 | 0.06 | -0.02 | -0.03 | 0.853 | 0.809 | 98.41 | 17.1 |
| 12.1 | 0.00 | 0.00 | 0.37 | -0.09 | -0.11 | -0.21 | 1.36 | 1.37 | 1.43 | 0.05 | -0.02 | 0.00 | 0.871 | 0.795 | 97.56 | 16.3 |
| 12.2 | 0.04 | 0.03 | 0.33 | -0.09 | -0.10 | -0.23 | 1.35 | 1.35 | 1.49 | 0.03 | -0.03 | -0.04 | 0.876 | 0.795 | 98.35 | 16.2 |
| 12.3 | 0.10 | 0.08 | 0.27 | -0.08 | -0.09 | -0.19 | 1.36 | 1.29 | 1.44 | 0.03 | -0.02 | -0.04 | 0.870 | 0.781 | 97.31 | 15.6 |
| 12.4 | 0.12 | 0.16 | 0.29 | -0.08 | -0.08 | -0.20 | 1.40 | 1.28 | 1.38 | 0.03 | -0.03 | -0.03 | 0.881 | 0.767 | 96.45 | 14.9 |
| 12.5 | 0.09 | 0.19 | 0.30 | -0.10 | -0.06 | -0.19 | 1.40 | 1.29 | 1.33 | 0.04 | -0.03 | -0.05 | 0.879 | 0.762 | 96.52 | 14.8 |
| 12.6 | 0.10 | 0.21 | 0.37 | -0.11 | -0.04 | -0.17 | 1.36 | 1.28 | 1.29 | 0.01 | 0.00 | -0.05 | 0.881 | 0.744 | 95.02 | 14.2 |
| 13.0 | 0.05 | 0.27 | 0.41 | -0.11 | -0.11 | -0.17 | 1.28 | 1.33 | 1.32 | -0.01 | 0.01 | 0.00 | 0.888 | 0.738 | 97.30 | 14.1 |
| 13.5 | 0.26 | 0.38 | 0.50 | -0.07 | -0.11 | -0.13 | 1.15 | 1.17 | 1.31 | 0.02 | -0.08 | -0.07 | 0.908 | 0.667 | 91.23 | 11.5 |
| 14.0 | 0.36 | 0.42 | 0.47 | -0.06 | -0.04 | -0.09 | 1.08 | 1.14 | 1.17 | -0.03 | -0.06 | -0.07 | 0.900 | 0.628 | 89.09 | 10.3 |
| 14.5 | 0.53 | 0.58 | 0.55 | -0.10 | -0.03 | -0.06 | 0.97 | 1.06 | 1.08 | -0.02 | -0.03 | -0.04 | 0.930 | 0.560 | 82.24 | 8.0 |
| 15.0 | 0.65 | 0.65 | 0.61 | -0.07 | 0.00 | -0.08 | 1.09 | 1.15 | 1.11 | -0.09 | -0.03 | -0.03 | 0.980 | 0.568 | 86.41 | 7.7 |
| 15.5 | 0.64 | 0.60 | 0.67 | -0.05 | -0.01 | -0.06 | 1.07 | 1.13 | 1.05 | -0.07 | 0.01 | 0.01 | 0.973 | 0.556 | 87.37 | 7.4 |
| 16.0 | 0.68 | 0.69 | 0.76 | -0.01 | -0.05 | -0.09 | 1.08 | 1.09 | 1.02 | -0.08 | 0.04 | 0.00 | 0.997 | 0.531 | 86.18 | 6.7 |
| 16.5 | 0.70 | 0.66 | 0.75 | 0.02 | -0.03 | -0.08 | 1.12 | 1.15 | 1.02 | -0.06 | -0.01 | 0.00 | 1.001 | 0.549 | 91.75 | 7.0 |
| 17.0 | 0.75 | 0.70 | 0.81 | 0.03 | -0.03 | -0.07 | 1.13 | 1.12 | 1.02 | -0.02 | 0.01 | 0.03 | 1.020 | 0.535 | 92.26 | 6.6 |
| 17.5 | 0.68 | 0.63 | 0.87 | 0.01 | -0.05 | -0.10 | 1.09 | 1.11 | 1.04 | 0.04 | -0.01 | -0.05 | 1.008 | 0.536 | 95.11 | 6.8 |
| 18.0 | 0.73 | 0.69 | 0.89 | -0.02 | -0.04 | -0.12 | 1.15 | 1.06 | 1.11 | 0.02 | -0.01 | -0.05 | 1.029 | 0.537 | 98.02 | 6.7 |
| 18.5 | 0.73 | 0.75 | 0.91 | -0.06 | -0.03 | -0.10 | 1.17 | 1.06 | 1.15 | -0.01 | -0.01 | -0.06 | 1.043 | 0.540 | 101.34 | 6.7 |
| 19.0 | 0.64 | 0.72 | 0.85 | -0.03 | -0.07 | -0.08 | 1.23 | 1.08 | 1.19 | -0.03 | 0.01 | -0.09 | 1.028 | 0.567 | 109.19 | 7.4 |
| 19.5 | 0.64 | 0.78 | 0.86 | -0.02 | -0.06 | -0.03 | 1.16 | 1.08 | 1.23 | -0.05 | -0.04 | -0.08 | 1.036 | 0.558 | 110.37 | 7.1 |
| 20.0 | 0.66 | 0.84 | 0.82 | 0.00 | -0.04 | 0.00 | 1.12 | 1.12 | 1.20 | -0.03 | -0.04 | -0.07 | 1.038 | 0.553 | 112.02 | 6.9 |
| 20.5 | 0.65 | 0.89 | 0.85 | 0.01 | -0.01 | 0.01 | 1.12 | 1.20 | 1.21 | -0.01 | -0.03 | 0.00 | 1.053 | 0.559 | 116.17 | 7.0 |
| 21.0 | 0.74 | 0.86 | 0.92 | 0.01 | -0.06 | -0.11 | 1.07 | 1.32 | 1.29 | -0.04 | -0.06 | -0.02 | 1.079 | 0.569 | 121.00 | 7.2 |
| 21.5 | 0.80 | 0.71 | 0.91 | -0.06 | -0.07 | -0.12 | 1.28 | 1.54 | 1.64 | 0.00 | -0.09 | -0.09 | 1.117 | 0.664 | 144.72 | 9.3 |
| 22.0 | 0.57 | 0.41 | 0.24 | -0.06 | 0.08 | 0.07 | 1.56 | 1.55 | 1.69 | -0.05 | -0.06 | -0.09 | 1.015 | 0.788 | 175.67 | 13.3 |
| 22.5 | 0.34 | 0.35 | 0.24 | -0.05 | 0.03 | 0.04 | 1.44 | 1.45 | 1.37 | -0.11 | -0.04 | -0.03 | 0.939 | 0.756 | 172.48 | 13.4 |
| 23.0 | 0.16 | 0.27 | 0.24 | 0.11 | 0.04 | 0.05 | 1.43 | 1.45 | 1.26 | -0.07 | 0.06 | 0.02 | 0.901 | 0.767 | 178.69 | 14.3 |
| 23.5 | 0.09 | 0.10 | 0.14 | 0.04 | -0.01 | 0.00 | 1.16 | 1.35 | 1.22 | 0.01 | -0.01 | 0.04 | 0.825 | 0.753 | 179.45 | 15.4 |
| 24.0 | 0.19 | -0.21 | -0.03 | 0.03 | 0.07 | -0.21 | 1.20 | 1.31 | 1.39 | -0.05 | -0.04 | -0.05 | 0.801 | 0.811 | 197.21 | 18.2 |
| 24.5 | -0.37 | -0.29 | -0.34 | 0.08 | 0.01 | 0.04 | 1.11 | 1.02 | 1.10 | 0.02 | -0.02 | -0.09 | 0.630 | 0.856 | 212.56 | 25.7 |

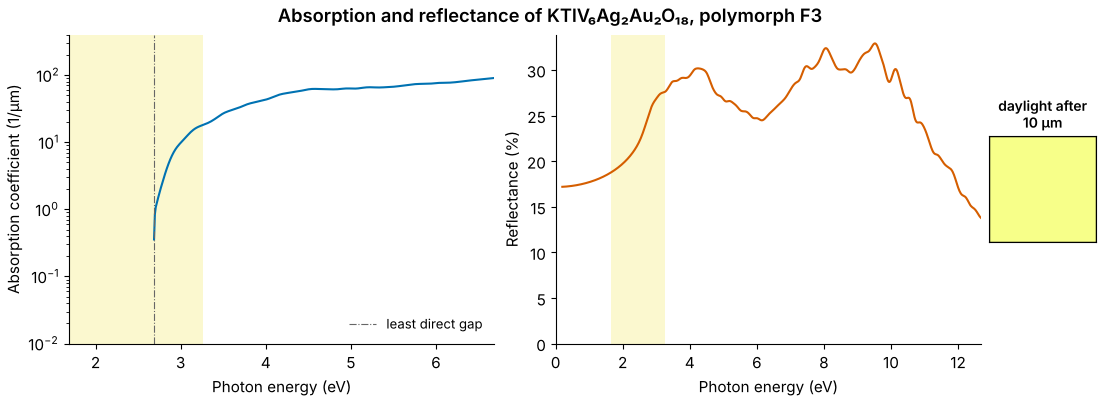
The absorption coefficient of the mean permittivity (left), and the reflectance face on as a mean over polarisations, smoothed by 0.05 eV (middle), moved up by 0.82 eV to HSE06's gap. Yellow marks the visible range. The square is the colour of daylight after 10 µm of the crystal, with no loss to reflection.

Daylight that has passed 10 µm of the crystal has the CIELAB coordinates L* 100, a* -23, b* 58, which is yellow-green. With no shift it has L* 4, a* 31, b* 7, which is dark purple-red. Daylight and the eye are the CIE's standards, D65 and the observer of 1931.

These are the most prominent peaks of the mean ε₂ between bands below 13 eV, after smoothing by 0.1 eV. The shares are those of the transitions within 0.25 eV of each, by the shells on which they start and end.

| Energy (eV) | ε₂ | Largest shares |
| --- | --- | --- |
| 4.34 | 6.90 | O p → V d 29%, Ag d → V d 25% and Au d → V d 15% |
| 7.32 | 5.91 | O p → V d 35%, O p → O p 11% and Ag d → V d 10% |

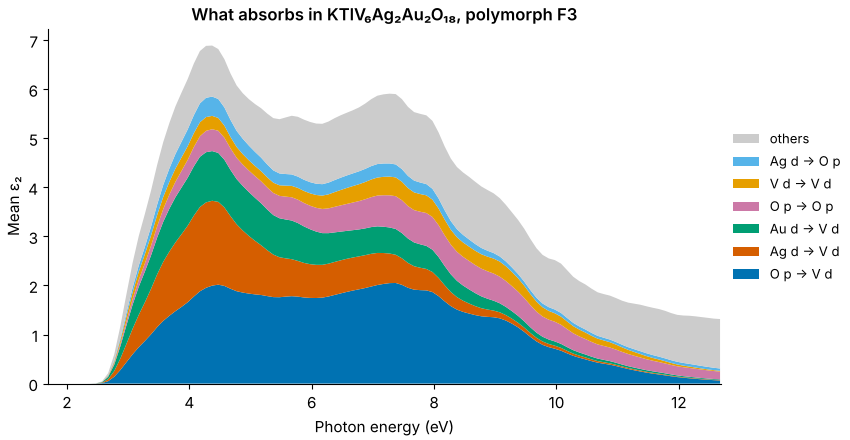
The mean ε₂, moved up by 0.82 eV to HSE06's gap, smoothed by 0.1 eV and split by the shells on which its transitions start and end. The shares are those at the coarser mesh's points, by the states' weights in the atoms' spheres.

#### Energy loss and films

A fast electron loses energy in proportion to −Im(1/ε), which peaks at a plasmon, where ε₁ passes through zero. A peak at which ε₁ stays far from zero comes from transitions between bands, and the main plasmon can lie above the range shown. Local fields, which are left out, move such peaks, and transitions above 30 eV count here only by their static part. The curve is highest near the end of its range, and isn't reliable there, since local fields can damp such a rise strongly and the calculated bands are running out.

A free-standing film of thickness d passes the share |(1 − r²) e^(iδ) / (1 − r² e^(2iδ))|² of the light, with r = (√ε − 1)/(√ε + 1) and δ = 2π √ε d/λ. The table gives it in %, for the mean permittivity.

| Wavelength (nm) | 50 nm | 200 nm | 1000 nm |
| --- | --- | --- | --- |
| 193 | 1.2 | 0.0 | 0.0 |
| 248 | 3.1 | 0.0 | 0.0 |
| 355 | 16.4 | 0.3 | 0.0 |
| 405 | 32.0 | 5.2 | 0.0 |
| 486 | 41.2 | 48.0 | 42.2 |
| 589 | 44.9 | 67.0 | 93.9 |
| 656 | 48.4 | 46.8 | 81.1 |
| 1064 | 67.9 | 95.0 | 53.5 |
| 1550 | 81.1 | 53.5 | 82.6 |
| 2500 | 91.6 | 52.8 | 96.6 |

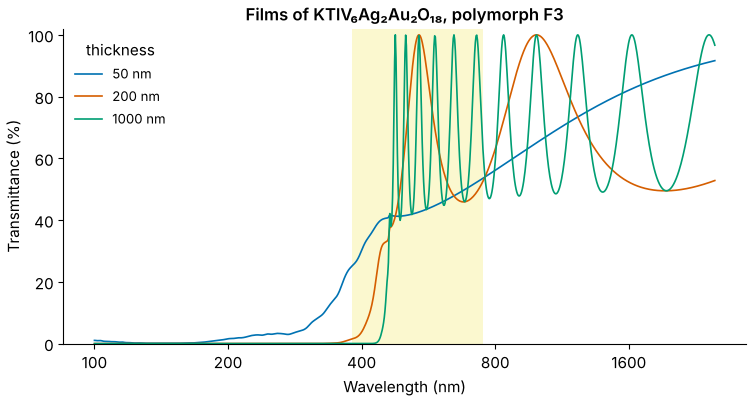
The transmittance of free-standing films of fine grains, with their interference fringes, moved up by 0.82 eV to HSE06's gap. Yellow marks the visible range.

#### Refractive index

Under the gap the principal indices are the roots of the tensor's eigenvalues, and the birefringence is the greatest less the least. The lattice's part, which lowers the index in the infrared, is left out.

| Wavelength (nm) | Least | Middle | Greatest | Mean | Birefringence |
| --- | --- | --- | --- | --- | --- |
| 486 | 2.669 | 2.739 | 3.036 | 2.815 | 0.366 |
| 589 | 2.525 | 2.562 | 2.792 | 2.626 | 0.267 |
| 656 | 2.480 | 2.516 | 2.726 | 2.574 | 0.246 |
| 1064 | 2.384 | 2.424 | 2.595 | 2.468 | 0.211 |
| 1550 | 2.358 | 2.399 | 2.561 | 2.439 | 0.203 |
| 2500 | 2.344 | 2.386 | 2.543 | 2.424 | 0.199 |
| 5000 | 2.338 | 2.380 | 2.535 | 2.418 | 0.197 |

The Abbe number is (n₅₈₉ − 1)/(n₄₈₆ − n₆₅₆) = 1.6264/0.24078 = 7. Infrared phonons and excitons, which are missing, would both lower it.

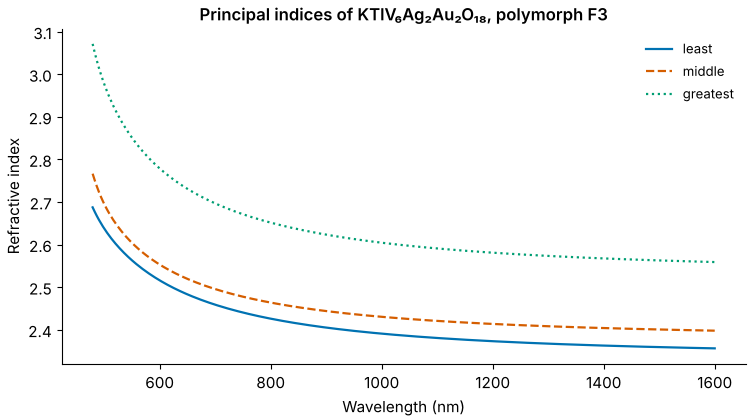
The three principal refractive indices where the crystal doesn't absorb by direct transitions, moved up by 0.82 eV to HSE06's gap. The lattice's part is left out.

Up to 2.02 eV the mean permittivity fits Sellmeier's form n² = 3.2183 + 2.6242 λ²/(λ² − 0.10006), with λ in µm, and misses by 5.6e-04 as a root mean square. From it come the group index, n − λ dn/dλ, and the dispersion of the group velocity, λ³/(2πc²) d²n/dλ². The lattice's part, which turns the dispersion negative in the infrared, is left out.

| Wavelength (nm) | Index | Group index | Dispersion (fs²/mm) |
| --- | --- | --- | --- |
| 656 | 2.576 | 2.978 | 1894 |
| 1064 | 2.469 | 2.582 | 712 |
| 1550 | 2.441 | 2.489 | 422 |
| 2500 | 2.426 | 2.444 | 242 |

#### Excitons

The gap is indirect, so this is the exciton between the two band edges, and not the one that light makes directly. The band structure's run gave the edges' curvatures along x, y and z, as inverse masses in units of the free electron's: 0.178, 0.163, 0.457 for holes and 0.037, 0.184, 0.168 for electrons. Their means are 0.266 and 0.130, so the reduced mass is μ = 1/(0.266 + 0.130) = 2.527. With the electronic permittivity ε = 5.84, the hydrogen model binds an exciton by 13.606 eV × μ/ε² = 1008 meV, at a radius of 0.529 Å × ε/μ = 1.2 Å. That radius is under 8 Å, the least at which the model is trusted here, so the number only says that the exciton is tightly bound.

#### As a solar absorber

A film of thickness d with a mirror behind it absorbs the share 1 − exp(−2αd) of each energy in the standard spectrum AM1.5G (ASTM G173, 1000 W/m²), which gives its short-circuit current J. Its dark current is taken as the emission of a perfect absorber with its gap of 2.6522 eV, without spin–orbit coupling, at 300 K: J₀ = 2πq (kT)³ (x² + 2x + 2) exp(−x)/(h³c²) = 8.18e-39 mA/cm², with q the electron's charge and x the gap over kT. So a weak edge lowers the current, and isn't allowed to raise the open-circuit voltage, V = kT ln(J/J₀ + 1)/q. The efficiency is the greatest power on the diode's curve, J × V × the fill factor, over the sunlight's. All the sunlight above the gap would give 4.5 mA/cm² and 9.7%, which is Shockley and Queisser's limit. Defects, reflection and transport are left out.

| Thickness (nm) | J (mA/cm²) | Share of the light above the gap (%) | V (V) | Fill factor | Efficiency (%) |
| --- | --- | --- | --- | --- | --- |
| 50 | 2.24 | 50 | 2.288 | 0.939 | 4.8 |
| 100 | 2.91 | 65 | 2.295 | 0.939 | 6.3 |
| 200 | 3.42 | 76 | 2.299 | 0.939 | 7.4 |
| 500 | 3.87 | 86 | 2.302 | 0.939 | 8.4 |
| 1000 | 4.04 | 90 | 2.303 | 0.939 | 8.7 |
| 2000 | 4.10 | 92 | 2.304 | 0.939 | 8.9 |
| 5000 | 4.12 | 92 | 2.304 | 0.939 | 8.9 |

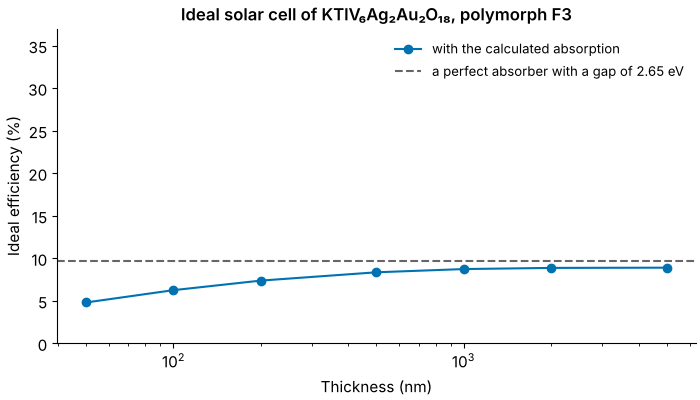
An ideal solar cell's efficiency against the film's thickness, with two passes of the light and a perfect absorber's dark current.

#### Error bars

Each value was found again from the coarser mesh's spectrum, and with the gap raised by its own error bar. Its error bar is the root of the sum of the two changes' squares. That covers the sampling of the Brillouin zone alone. The last column has each value with r²SCAN+rVV10's own gap, and so shows how much it hangs on the functional. Neither covers excitons, local fields or the lattice's motion.

|  | Finer mesh | Coarser mesh | Gap raised by its error bar | ± | With no shift |
| --- | --- | --- | --- | --- | --- |
| Mean electronic permittivity after the shift | 5.842 | 5.864 | 5.837 | 0.022 | 6.674 |
| Least principal permittivity | 5.456 | 5.477 | 5.451 | 0.022 | 6.204 |
| Greatest principal permittivity | 6.413 | 6.445 | 6.407 | 0.033 | 7.412 |
| Mean index at 589 nm | 2.6264 | 2.6339 | 2.6243 | 0.0078 | – |
| Birefringence at 589 nm without local fields | 0.2672 | 0.2784 | 0.2665 | 0.0112 | – |
| Abbe number | 6.8 | 6.7 | 6.8 | 0.1 | – |
| Energy at which absorption first reaches 1 per µm (eV) | 2.702 | 2.709 | 2.707 | 0.009 | 1.911 |
| Absorption 0.5 eV above the least direct gap (1/µm) | 16.45 | 17.06 | 16.48 | 0.61 | 12.01 |
| Absorption 1 eV above the least direct gap (1/µm) | 32.82 | 32.44 | 32.88 | 0.39 | 25.13 |
| Ideal solar efficiency of a 500 nm film (%) | 8.36 | 8.37 | 8.28 | 0.08 | 23.55 |
| Ideal solar efficiency of a 2 µm film (%) | 8.87 | 8.86 | 8.78 | 0.10 | 24.98 |
| Solar limit of a perfect absorber with the same gap (%) | 9.70 | 9.70 | 9.59 | 0.11 | 26.56 |
| Reflectance at 589 nm (%) | 20.09 | 20.19 | 20.07 | 0.10 | 27.16 |

The error bar of HSE06's gaps is the 0.0058 eV between its two meshes, and covers the mesh alone.

#### Limits

The shift rests on HSE06. Another hybrid can give another gap, which the error bars don't cover.

The exciton's radius is too small for the hydrogen model, so its binding is only a rough size.

Local fields differ between the axes, so they can change the birefringence by far more than its error bar here. A self-consistent response to a field includes them, and this spectrum doesn't.

Gaussians at a few k-points give the absorption just above the edge as separate bumps, and what they spill under the least direct gap is cut from ε₂ but kept in ε₁. So the onset and any thin film's efficiency are rough.

HSE06's gap may not have fully settled, since a run with more cycles gives a slightly different one. The error bars don't cover that.

```

mean electronic permittivity after the shift: 5.84 + 0.24 = 6.08, not 5.84 (4% more)
mean index at 589 nm: 2.672, not 2.626 (2% more)
local fields are still left out, and the other values, tables and pictures keep the first bands
wall time: 3131 s on 16 CPU cores (Intel(R) Xeon(R) Processor)
```

Further known sources of error: the limited number of empty bands; the electrons' incomplete convergence.

## Carrier masses of KTlV6Ag2Au2O18 (F3)

The bands are VASP's, in r²SCAN, with a Hubbard U where the polymorph has one.

The values are those of one ordering, F3-2, which stands for 99% of the polymorph at 300 K. The other orderings are left out, and so is the scattering by disorder.

### The bands

The cell, in Å, is the one relaxed in r²SCAN+rVV10, with 60 atoms. Tensors below are in its Cartesian frame, directions in square brackets are the nearest short multiples of its vectors, within 8°, and k-points are fractions of its reciprocal vectors.

```
    8.3847     0.0206     0.0227
   -0.4443    10.0601     0.0247
   -2.1602    -4.3885     9.4411
```

The density was found in r²SCAN without spin–orbit coupling, in VASP, with plane waves to 500 eV on a 3×3×3 mesh. rVV10, which serves the forces, is left out.

VASP printed these iterations, with the energy, its change and the residuals:

```
       N       E                     dE             d eps       ncg     rms          rms(c)
DAV:   1    -0.933829969745E+03   -0.93383E+03   -0.25392E+01 17360   0.515E+01    0.166E+01
DAV:   2    -0.933702397132E+03    0.12757E+00   -0.27901E+01 17900   0.680E+01    0.243E+01
DAV:   3    -0.927349931193E+03    0.63525E+01   -0.10042E+01 17090   0.481E+01    0.482E+00
DAV:   4    -0.927356639142E+03   -0.67079E-02   -0.24285E+00 18100   0.101E+01    0.528E+00
DAV:   5    -0.927360450370E+03   -0.38112E-02   -0.40959E-01 18240   0.431E+00    0.423E+00
DAV:   6    -0.927382987373E+03   -0.22537E-01   -0.17535E-01 15380   0.478E+00    0.189E+00
DAV:   7    -0.927353914342E+03    0.29073E-01   -0.12249E-01 18580   0.395E+00    0.142E+00
DAV:   8    -0.927341527938E+03    0.12386E-01   -0.67893E-02 18120   0.181E+00    0.102E+00
DAV:   9    -0.927337719078E+03    0.38089E-02   -0.14726E-02 17340   0.749E-01    0.804E-01
DAV:  10    -0.927332810331E+03    0.49087E-02   -0.78092E-03 16160   0.558E-01    0.439E-01
DAV:  11    -0.927331964219E+03    0.84611E-03   -0.39939E-03 15760   0.370E-01    0.227E-01
DAV:  12    -0.927331681558E+03    0.28266E-03   -0.11550E-03 12000   0.266E-01    0.139E-01
DAV:  13    -0.927331558710E+03    0.12285E-03   -0.37450E-04  8120   0.189E-01    0.717E-02
DAV:  14    -0.927331555020E+03    0.36896E-05   -0.49434E-04  8090   0.155E-01    0.444E-02
DAV:  15    -0.927331569006E+03   -0.13986E-04   -0.28818E-04  7440   0.130E-01    0.250E-02
DAV:  16    -0.927331583612E+03   -0.14606E-04   -0.18816E-04  7280   0.121E-01    0.148E-02
DAV:  17    -0.927331596769E+03   -0.13156E-04   -0.15613E-04  7280   0.103E-01    0.839E-03
DAV:  18    -0.927331605942E+03   -0.91735E-05   -0.11922E-04  7200   0.973E-02
   1 F= -.92733161E+03 E0= -.92733161E+03  d E =-.448111E-27
```

Transport needs the bands' slopes within a few kT of each edge, which a uniform mesh smooths over where a valley is narrow. So the levels were found on a 6×6×6 mesh. No band bends sharply enough near an edge to need a finer spacing there. The mesh has 112 distinct k-points. 23 valence and 27 conduction bands come within 1.2 eV of the edges, and BoltzTraP2 fitted each by a Fourier series that reaches 105 Å in real space. The density, the levels and the fit took 7220 s on 60 CPUs (Intel Xeon).

These are the levels in eV that VASP returned at those k-points, beginning with the nearest to either edge. V1 is the highest valence level and C1 the lowest conduction level.

| k | V3 | V2 | V1 | C1 | C2 | C3 |
| --- | --- | --- | --- | --- | --- | --- |
| (0.167, 0.333, −0.167) | 3.2097 | 3.2365 | 3.3509 | 5.2265 | 5.3319 | 5.4083 |
| (0.5, 0.167, 0.5) | 3.1676 | 3.2346 | 3.4172 | 5.3159 | 5.4047 | 5.4346 |
| (0.5, 0.333, 0.5) | 3.1479 | 3.2458 | 3.4168 | 5.2949 | 5.3852 | 5.4282 |
| (0.5, 0, 0.5) | 3.1874 | 3.2219 | 3.4148 | 5.3309 | 5.4148 | 5.4396 |
| (0.5, 0.5, 0.5) | 3.1507 | 3.2460 | 3.4147 | 5.2869 | 5.3736 | 5.4328 |
| (0.167, 0.5, −0.167) | 3.2195 | 3.2469 | 3.3560 | 5.2325 | 5.3086 | 5.4131 |
| (0.333, 0.333, −0.167) | 3.2179 | 3.2306 | 3.3589 | 5.2328 | 5.3412 | 5.4065 |
| (0, 0.5, 0) | 3.2240 | 3.2715 | 3.3033 | 5.2352 | 5.2960 | 5.3844 |
| (0.167, 0.333, 0) | 3.2215 | 3.2670 | 3.3170 | 5.2361 | 5.3192 | 5.3818 |
| (0.333, 0.333, 0.5) | 3.1653 | 3.2426 | 3.4077 | 5.2863 | 5.4036 | 5.4276 |
| (0.333, −0.333, 0.5) | 3.1535 | 3.2529 | 3.4073 | 5.2881 | 5.3870 | 5.4339 |
| (0.333, −0.167, 0.5) | 3.1698 | 3.2377 | 3.4073 | 5.3108 | 5.4035 | 5.4352 |
| (0.333, 0.5, 0.5) | 3.1539 | 3.2497 | 3.4058 | 5.2760 | 5.3903 | 5.4302 |
| (0.333, 0.167, 0.5) | 3.1821 | 3.2310 | 3.4057 | 5.3136 | 5.4109 | 5.4400 |
| (0.333, −0.333, −0.333) | 3.1781 | 3.2456 | 3.4057 | 5.2756 | 5.3662 | 5.4399 |
| (0.5, 0.333, 0.333) | 3.1867 | 3.2474 | 3.4050 | 5.3018 | 5.3948 | 5.4225 |
| (0.333, 0.167, −0.167) | 3.1821 | 3.2307 | 3.3461 | 5.2392 | 5.3652 | 5.4119 |
| (0.333, 0, 0.5) | 3.1899 | 3.2200 | 3.4031 | 5.3270 | 5.4251 | 5.4360 |
| (0.333, 0.5, −0.333) | 3.1856 | 3.2420 | 3.4031 | 5.2519 | 5.3568 | 5.4332 |
| (0, 0.333, 0) | 3.2042 | 3.2686 | 3.3056 | 5.2423 | 5.3204 | 5.3888 |
| (0.167, 0.5, −0.333) | 3.2006 | 3.2446 | 3.3844 | 5.2425 | 5.3480 | 5.4373 |
| (0, 0.5, 0.167) | 3.2138 | 3.2630 | 3.3231 | 5.2427 | 5.3092 | 5.4087 |
| (0.167, 0.167, −0.167) | 3.1798 | 3.2335 | 3.3534 | 5.2436 | 5.3767 | 5.4153 |
| (0.167, 0.5, 0) | 3.2359 | 3.2629 | 3.3168 | 5.2443 | 5.3117 | 5.3917 |
| (0.167, 0.167, 0) | 3.1956 | 3.2491 | 3.3251 | 5.2449 | 5.3618 | 5.3864 |
| (0.333, 0.167, 0) | 3.2172 | 3.2506 | 3.3069 | 5.2451 | 5.3531 | 5.3896 |
| (0.5, 0.5, 0.333) | 3.1863 | 3.2451 | 3.3977 | 5.2824 | 5.3718 | 5.4254 |
| (0, 0.333, −0.167) | 3.2092 | 3.2509 | 3.3261 | 5.2468 | 5.3437 | 5.4167 |
| (0.333, 0.333, −0.333) | 3.1685 | 3.2313 | 3.3935 | 5.2469 | 5.3742 | 5.4284 |
| (0.167, 0.333, −0.333) | 3.2004 | 3.2337 | 3.3797 | 5.2472 | 5.3755 | 5.4330 |
| (0.5, 0.167, 0.333) | 3.1840 | 3.2351 | 3.3966 | 5.3162 | 5.4071 | 5.4370 |
| (0.333, 0.5, −0.167) | 3.2186 | 3.2529 | 3.3709 | 5.2483 | 5.3360 | 5.4167 |
| (0.333, 0.333, 0) | 3.2348 | 3.2704 | 3.3229 | 5.2490 | 5.3424 | 5.3855 |
| (0.333, −0.167, −0.333) | 3.1789 | 3.2282 | 3.3935 | 5.3006 | 5.3979 | 5.4339 |
| (0.5, 0, 0) | 3.2337 | 3.2423 | 3.2652 | 5.2531 | 5.3479 | 5.4201 |
| (0, 0.333, 0.167) | 3.2091 | 3.2535 | 3.3271 | 5.2535 | 5.3166 | 5.4069 |
| (0.167, −0.333, −0.167) | 3.2058 | 3.2427 | 3.3492 | 5.2551 | 5.3295 | 5.4218 |
| (0.333, 0, 0) | 3.2189 | 3.2341 | 3.2950 | 5.2554 | 5.3611 | 5.4207 |
| (0.167, −0.333, 0.5) | 3.1884 | 3.2598 | 3.3871 | 5.2818 | 5.3915 | 5.4391 |
| (0.333, 0.167, −0.333) | 3.1645 | 3.2322 | 3.3869 | 5.2677 | 5.3945 | 5.4336 |
| (0.5, 0.167, −0.167) | 3.1901 | 3.2365 | 3.3217 | 5.2572 | 5.3598 | 5.4234 |
| (0, 0.167, 0) | 3.1874 | 3.2451 | 3.3306 | 5.2573 | 5.3748 | 5.4001 |
| (0.167, 0.333, 0.5) | 3.1954 | 3.2506 | 3.3866 | 5.2883 | 5.4108 | 5.4260 |
| (0.167, −0.167, 0.5) | 3.1844 | 3.2406 | 3.3865 | 5.3057 | 5.3901 | 5.4497 |
| (0.167, −0.333, −0.333) | 3.1908 | 3.2444 | 3.3861 | 5.2622 | 5.3452 | 5.4475 |
| (0.5, 0.167, 0) | 3.2255 | 3.2494 | 3.2848 | 5.2584 | 5.3520 | 5.4150 |
| (0.5, 0.333, −0.333) | 3.1582 | 3.2417 | 3.3852 | 5.2728 | 5.3732 | 5.4318 |
| (0.167, 0.5, 0.5) | 3.1841 | 3.2607 | 3.3850 | 5.2727 | 5.4009 | 5.4294 |
| (0.5, 0, 0.333) | 3.1883 | 3.2285 | 3.3847 | 5.3062 | 5.3918 | 5.4451 |
| (0.167, 0.167, 0.5) | 3.1901 | 3.2342 | 3.3836 | 5.3153 | 5.4165 | 5.4259 |
| (0.333, 0.333, 0.333) | 3.1967 | 3.2511 | 3.3834 | 5.3120 | 5.4012 | 5.4127 |
| (0.167, 0, 0) | 3.1928 | 3.2317 | 3.3327 | 5.2614 | 5.3884 | 5.4178 |
| (0.167, −0.333, 0) | 3.2173 | 3.2606 | 3.3027 | 5.2615 | 5.3490 | 5.3971 |
| (0.333, 0, −0.333) | 3.1851 | 3.2265 | 3.3825 | 5.2991 | 5.3990 | 5.4407 |
| (0.5, 0.333, −0.167) | 3.2121 | 3.2418 | 3.3408 | 5.2620 | 5.3580 | 5.4176 |
| (0.5, 0.167, −0.333) | 3.1621 | 3.2382 | 3.3818 | 5.2828 | 5.3855 | 5.4341 |
| (0, 0.5, 0.333) | 3.2046 | 3.2637 | 3.3554 | 5.2625 | 5.3565 | 5.4318 |
| (0.167, 0, 0.5) | 3.1835 | 3.2183 | 3.3810 | 5.3234 | 5.4022 | 5.4425 |
| (0.333, 0, −0.167) | 3.1841 | 3.2357 | 3.3347 | 5.2642 | 5.3779 | 5.4348 |
| (0, 0.167, −0.167) | 3.1900 | 3.2414 | 3.3444 | 5.2643 | 5.3922 | 5.4215 |
| (0, 0, 0) | 3.1792 | 3.2320 | 3.3481 | 5.2648 | 5.4008 | 5.4167 |
| (0.333, 0.5, 0) | 3.2402 | 3.2752 | 3.3269 | 5.2649 | 5.3525 | 5.3991 |
| (0.333, 0.167, 0.333) | 3.1929 | 3.2398 | 3.3788 | 5.3196 | 5.4097 | 5.4174 |
| (0.167, 0.333, 0.167) | 3.2228 | 3.2699 | 3.3169 | 5.2671 | 5.3342 | 5.3993 |
| (0.167, 0.167, −0.333) | 3.1752 | 3.2418 | 3.3757 | 5.2755 | 5.4067 | 5.4269 |
| (0.167, −0.167, −0.333) | 3.1829 | 3.2245 | 3.3754 | 5.2901 | 5.3714 | 5.4432 |
| (0.5, 0, 0.167) | 3.2033 | 3.2365 | 3.3177 | 5.2689 | 5.3629 | 5.4284 |
| (0.167, 0.5, 0.167) | 3.2234 | 3.2780 | 3.3038 | 5.2694 | 5.3382 | 5.4120 |
| (0, 0.333, 0.5) | 3.2061 | 3.2628 | 3.3745 | 5.2899 | 5.3996 | 5.4300 |
| (0.167, −0.167, 0) | 3.2028 | 3.2463 | 3.3110 | 5.2697 | 5.3949 | 5.4053 |
| (0, 0.167, 0.5) | 3.1900 | 3.2416 | 3.3739 | 5.3115 | 5.3944 | 5.4390 |
| (0.167, 0, −0.167) | 3.1718 | 3.2418 | 3.3454 | 5.2703 | 5.3980 | 5.4214 |
| (0.333, −0.167, 0) | 3.2257 | 3.2456 | 3.2803 | 5.2704 | 5.3713 | 5.4305 |
| (0.5, 0.333, 0) | 3.2312 | 3.2752 | 3.3141 | 5.2706 | 5.3666 | 5.4030 |
| (0.333, 0.5, 0.333) | 3.1804 | 3.2570 | 3.3732 | 5.2968 | 5.3991 | 5.4120 |
| (0, 0.333, −0.333) | 3.2073 | 3.2573 | 3.3560 | 5.2712 | 5.3858 | 5.4289 |
| (0, 0.167, 0.167) | 3.1806 | 3.2566 | 3.3267 | 5.2721 | 5.3614 | 5.4046 |
| (0, 0.5, 0.5) | 3.1975 | 3.2706 | 3.3719 | 5.2793 | 5.4026 | 5.4237 |
| (0.333, −0.333, −0.167) | 3.2100 | 3.2479 | 3.3624 | 5.2723 | 5.3685 | 5.4176 |
| (0, 0, 0.5) | 3.1752 | 3.2193 | 3.3707 | 5.3234 | 5.3892 | 5.4450 |
| (0.167, 0.167, 0.167) | 3.1936 | 3.2723 | 3.3118 | 5.2734 | 5.3650 | 5.3912 |
| (0, 0.333, 0.333) | 3.2056 | 3.2501 | 3.3609 | 5.2742 | 5.3478 | 5.4357 |
| (0.167, −0.333, 0.167) | 3.2174 | 3.2699 | 3.2929 | 5.2744 | 5.3759 | 5.4146 |
| (0.333, 0, 0.333) | 3.1848 | 3.2407 | 3.3689 | 5.3144 | 5.3982 | 5.4286 |
| (0.167, 0, −0.333) | 3.1694 | 3.2369 | 3.3678 | 5.3010 | 5.4045 | 5.4215 |
| (0.167, −0.167, −0.167) | 3.1847 | 3.2446 | 3.3353 | 5.2769 | 5.3808 | 5.4064 |
| (0.333, −0.333, 0) | 3.2342 | 3.2563 | 3.3070 | 5.2769 | 5.3848 | 5.3931 |
| (0.5, 0.5, 0) | 3.2363 | 3.2894 | 3.3270 | 5.2772 | 5.3872 | 5.3939 |
| (0.5, 0.5, 0.167) | 3.2234 | 3.2616 | 3.3595 | 5.2781 | 5.3725 | 5.4105 |
| (0.333, 0, 0.167) | 3.2041 | 3.2622 | 3.2993 | 5.2788 | 5.3688 | 5.4181 |
| (0.333, −0.167, 0.167) | 3.2087 | 3.2582 | 3.2888 | 5.2790 | 5.3739 | 5.4324 |
| (0, 0, 0.167) | 3.1701 | 3.2508 | 3.3433 | 5.2793 | 5.4041 | 5.4080 |
| (0.333, 0.167, 0.167) | 3.2110 | 3.2664 | 3.3187 | 5.2797 | 5.3755 | 5.3920 |
| (0.167, −0.167, 0.167) | 3.2075 | 3.2521 | 3.3139 | 5.2811 | 5.4040 | 5.4161 |
| (0.333, −0.167, 0.333) | 3.1736 | 3.2520 | 3.3624 | 5.3018 | 5.3930 | 5.4307 |
| (0.167, 0, 0.167) | 3.1860 | 3.2624 | 3.3201 | 5.2829 | 5.3890 | 5.4104 |
| (0.333, −0.333, 0.333) | 3.1595 | 3.2587 | 3.3606 | 5.2925 | 5.3916 | 5.4279 |
| (0.333, −0.333, 0.167) | 3.2151 | 3.2556 | 3.3063 | 5.2836 | 5.3840 | 5.4129 |
| (0.333, −0.167, −0.167) | 3.1973 | 3.2358 | 3.3386 | 5.2836 | 5.3867 | 5.4245 |
| (0, 0.167, −0.333) | 3.1853 | 3.2595 | 3.3592 | 5.2949 | 5.4092 | 5.4232 |
| (0.167, 0.333, 0.333) | 3.2028 | 3.2555 | 3.3591 | 5.2990 | 5.3717 | 5.4232 |
| (0.333, 0.333, 0.167) | 3.2300 | 3.2702 | 3.3360 | 5.2853 | 5.3707 | 5.4003 |
| (0.5, 0.167, 0.167) | 3.2103 | 3.2449 | 3.3349 | 5.2853 | 5.3752 | 5.4228 |
| (0, 0.167, 0.333) | 3.1848 | 3.2294 | 3.3579 | 5.2952 | 5.3647 | 5.4366 |
| (0.5, 0.333, 0.167) | 3.2214 | 3.2600 | 3.3579 | 5.2894 | 5.3988 | 5.4050 |
| (0.167, 0.167, 0.333) | 3.1900 | 3.2377 | 3.3577 | 5.3097 | 5.3828 | 5.4237 |
| (0.167, 0.5, 0.333) | 3.1868 | 3.2712 | 3.3489 | 5.2882 | 5.3815 | 5.4210 |
| (0.333, 0.5, 0.167) | 3.2299 | 3.2677 | 3.3300 | 5.2893 | 5.3798 | 5.4002 |
| (0, 0, 0.333) | 3.1649 | 3.2497 | 3.3543 | 5.3083 | 5.3921 | 5.4245 |
| (0.167, −0.333, 0.333) | 3.1927 | 3.2694 | 3.3438 | 5.2900 | 5.4033 | 5.4240 |
| (0.167, 0, 0.333) | 3.1749 | 3.2520 | 3.3528 | 5.3147 | 5.3941 | 5.4260 |
| (0.167, −0.167, 0.333) | 3.1886 | 3.2639 | 3.3506 | 5.3047 | 5.4061 | 5.4263 |

BoltzTraP2 returned 3.4191 eV for the valence band's top and 5.2250 eV for the conduction band's bottom. Their difference is a gap of 1.806 eV, against 1.831 eV in the run that relaxed the cell, which had rVV10 and other settings. A semilocal gap is too narrow, and a hybrid functional widens it by mixing in exact exchange. In separate runs in our DFT code, the dielectric-dependent hybrid of r²SCAN made this state's gap 1.153 eV wider than r²SCAN did, so for transport the two sides were moved that much further apart. That matters only for carriers that heat excites across it, and leaves the masses as they are.

A series can swing between its points, so 40 further k-points beside the edges were calculated and kept out of the fit:

| k | V1 calculated | V1 fitted | C1 calculated | C1 fitted |
| --- | --- | --- | --- | --- |
| (0.005, 0.488, −0.007) | 3.3034 | 3.3034 | 5.2352 | 5.2352 |
| (−0.026, 0.491, 0.019) | 3.3053 | 3.3048 | 5.2353 | 5.2353 |
| (−0.016, −0.468, −0.047) | 3.3046 | 3.3052 | 5.2367 | 5.2368 |
| (−0.068, −0.441, 0.038) | 3.3128 | 3.3116 | 5.2333 | 5.2334 |
| (0.171, 0.322, −0.007) | 3.3186 | 3.3183 | 5.2354 | 5.2353 |
| (0.14, 0.325, 0.019) | 3.3117 | 3.3130 | 5.2383 | 5.2383 |
| (0.15, 0.365, −0.047) | 3.3254 | 3.3239 | 5.2308 | 5.2309 |
| (0.099, 0.392, 0.038) | 3.3061 | 3.3089 | 5.2391 | 5.2392 |
| (0.171, 0.322, −0.174) | 3.3527 | 3.3529 | 5.2270 | 5.2269 |
| (0.14, 0.325, −0.148) | 3.3442 | 3.3442 | 5.2281 | 5.2282 |
| (0.15, 0.365, −0.214) | 3.3586 | 3.3588 | 5.2289 | 5.2288 |
| (0.099, 0.392, −0.129) | 3.3342 | 3.3330 | 5.2294 | 5.2295 |
| (0.171, 0.488, −0.174) | 3.3582 | 3.3582 | 5.2313 | 5.2314 |
| (0.14, 0.491, −0.148) | 3.3474 | 3.3467 | 5.2317 | 5.2318 |
| (0.15, −0.468, −0.214) | 3.3635 | 3.3639 | 5.2361 | 5.2361 |
| (0.099, −0.441, −0.129) | 3.3356 | 3.3341 | 5.2384 | 5.2383 |
| (0.338, 0.322, 0.493) | 3.4080 | 3.4081 | 5.2899 | 5.2899 |
| (0.307, 0.325, −0.481) | 3.4052 | 3.4052 | 5.2817 | 5.2819 |
| (0.317, 0.365, 0.453) | 3.4019 | 3.4021 | 5.2932 | 5.2932 |
| (0.265, 0.392, −0.462) | 3.4007 | 3.4005 | 5.2684 | 5.2687 |
| (0.338, 0.322, −0.174) | 3.3592 | 3.3594 | 5.2329 | 5.2330 |
| (0.307, 0.325, −0.148) | 3.3544 | 3.3540 | 5.2300 | 5.2299 |
| (0.317, 0.365, −0.214) | 3.3723 | 3.3727 | 5.2324 | 5.2323 |
| (0.265, 0.392, −0.129) | 3.3547 | 3.3534 | 5.2301 | 5.2299 |
| (−0.495, −0.012, 0.493) | 3.4147 | 3.4147 | 5.3307 | 5.3306 |
| (0.474, −0.009, −0.481) | 3.4142 | 3.4142 | 5.3303 | 5.3302 |
| (0.484, 0.032, 0.453) | 3.4125 | 3.4124 | 5.3299 | 5.3297 |
| (0.432, 0.059, −0.462) | 3.4114 | 3.4111 | 5.3230 | 5.3231 |
| (−0.495, 0.155, 0.493) | 3.4173 | 3.4173 | 5.3185 | 5.3184 |
| (0.474, 0.158, −0.481) | 3.4156 | 3.4155 | 5.3137 | 5.3141 |
| (0.484, 0.199, 0.453) | 3.4176 | 3.4176 | 5.3172 | 5.3168 |
| (0.432, 0.226, −0.462) | 3.4132 | 3.4130 | 5.2972 | 5.2981 |
| (−0.495, 0.322, 0.493) | 3.4174 | 3.4175 | 5.2970 | 5.2968 |
| (0.474, 0.325, −0.481) | 3.4154 | 3.4154 | 5.2919 | 5.2924 |
| (0.484, 0.365, 0.453) | 3.4169 | 3.4169 | 5.2964 | 5.2960 |
| (0.432, 0.392, −0.462) | 3.4129 | 3.4127 | 5.2805 | 5.2812 |
| (−0.495, 0.488, 0.493) | 3.4147 | 3.4147 | 5.2870 | 5.2869 |
| (0.474, 0.491, −0.481) | 3.4145 | 3.4144 | 5.2856 | 5.2857 |
| (0.484, −0.468, 0.453) | 3.4118 | 3.4117 | 5.2866 | 5.2862 |
| (0.432, −0.441, −0.462) | 3.4152 | 3.4150 | 5.2842 | 5.2841 |

Over all the bands, weighted by how near each level is to its edge, the root mean square miss is 0.8 meV. The series overshoots the calculated edges by 2 meV at most.

### Valleys and band edges

A valley is a minimum of a band's distance from the gap. Minima with a barrier of under 15 meV between them count as one valley, which is placed at a point of symmetry if it holds one, and its depth is that of its lowest point. These lie within 0.3 eV of their edge. Copies are those that symmetry makes, less any that are joined in that way, and more copies or bands hold more carriers at the same energy.

| Carriers | k | Depth (eV) | Copies | Bands |
| --- | --- | --- | --- | --- |
| holes | (0.5, 0, 0.5) | 0.000 | 1 | 1 |
| holes | (0.5, 0.5, 0) | 0.130 | 1 | 1 |
| holes | (0.5, 0.5, 0) | 0.177 | 1 | 1 |
| holes | (0, 0.5, 0.5) | 0.240 | 1 | 1 |
| electrons | (0, 0.5, 0) | 0.000 | 1 | 1 |
| electrons | (0, 0.5, 0) | 0.071 | 1 | 1 |
| electrons | (0, 0.5, 0) | 0.152 | 1 | 1 |
| electrons | (0.5, 0.5, 0) | 0.210 | 1 | 1 |
| electrons | (0.5, 0.5, 0) | 0.276 | 1 | 1 |

The highest valence band is 0.15 eV wide among the calculated points, and the lowest conduction band 0.10 eV.

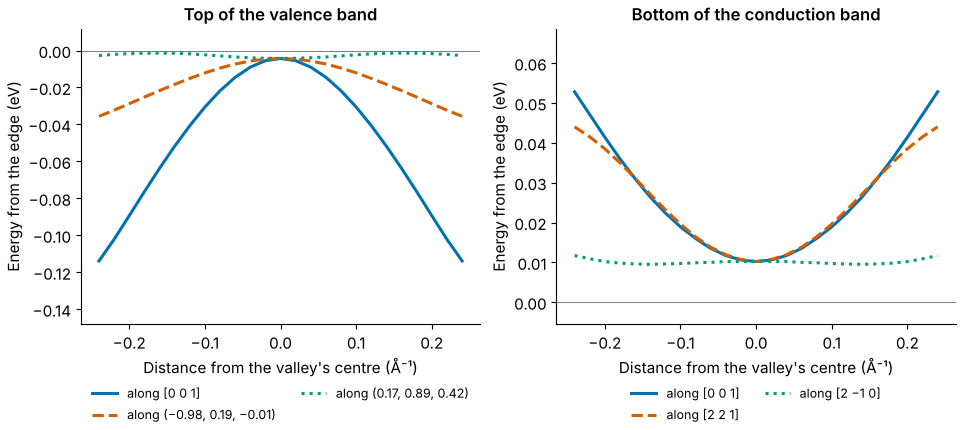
The interpolated bands of KTlV6Ag2Au2O18 (F3) near each edge, in r²SCAN, along the three principal axes of that side's conductivity. Thick lines are the band at the edge, and thin ones any of the next three that come into view. The two panels have their own scales.

The band at the holes' edge, in eV from that edge, through k = (0.5, 0, 0.5):

| Distance (Å⁻¹) | Along [0 0 1] | Along (−0.98, 0.19, −0.01) | Along (0.17, 0.89, 0.42) |
| --- | --- | --- | --- |
| −0.24 | −0.1139 | −0.0356 | −0.0027 |
| −0.22 | −0.1022 | −0.0323 | −0.0021 |
| −0.20 | −0.0894 | −0.0288 | −0.0017 |
| −0.18 | −0.0764 | −0.0252 | −0.0015 |
| −0.16 | −0.0638 | −0.0217 | −0.0014 |
| −0.14 | −0.0518 | −0.0183 | −0.0015 |
| −0.12 | −0.0407 | −0.0151 | −0.0018 |
| −0.10 | −0.0306 | −0.0121 | −0.0023 |
| −0.08 | −0.0218 | −0.0095 | −0.0029 |
| −0.06 | −0.0145 | −0.0073 | −0.0035 |
| −0.04 | −0.0090 | −0.0057 | −0.0039 |
| −0.02 | −0.0055 | −0.0046 | −0.0042 |
| 0.00 | −0.0043 | −0.0043 | −0.0043 |
| 0.02 | −0.0055 | −0.0046 | −0.0042 |
| 0.04 | −0.0090 | −0.0057 | −0.0039 |
| 0.06 | −0.0145 | −0.0073 | −0.0035 |
| 0.08 | −0.0218 | −0.0095 | −0.0029 |
| 0.10 | −0.0306 | −0.0121 | −0.0023 |
| 0.12 | −0.0407 | −0.0151 | −0.0018 |
| 0.14 | −0.0518 | −0.0183 | −0.0015 |
| 0.16 | −0.0638 | −0.0217 | −0.0014 |
| 0.18 | −0.0764 | −0.0252 | −0.0015 |
| 0.20 | −0.0894 | −0.0288 | −0.0017 |
| 0.22 | −0.1022 | −0.0323 | −0.0021 |
| 0.24 | −0.1139 | −0.0356 | −0.0027 |

Its rise is its mean move away from the gap at ±0.04 Å⁻¹, and a parabola has m/mₑ = 3.81 eV Å² × k² over that rise. These masses are the fitted series' at this one point, and the next section's average over all the warm carriers.

| Along | Rise (meV) | Mass (mₑ) |
| --- | --- | --- |
| [0 0 1] | 4.70 | 1.3 |
| (−0.98, 0.19, −0.01) | 1.40 | 4.4 |
| (0.17, 0.89, 0.42) | −0.40 | bends towards the gap |

The band at the electrons' edge, in eV from that edge, through k = (0, 0.5, 0):

| Distance (Å⁻¹) | Along [0 0 1] | Along [2 2 1] | Along [2 −1 0] |
| --- | --- | --- | --- |
| −0.24 | 0.0528 | 0.0440 | 0.0117 |
| −0.22 | 0.0471 | 0.0415 | 0.0109 |
| −0.20 | 0.0414 | 0.0385 | 0.0102 |
| −0.18 | 0.0360 | 0.0350 | 0.0098 |
| −0.16 | 0.0310 | 0.0311 | 0.0096 |
| −0.14 | 0.0264 | 0.0271 | 0.0095 |
| −0.12 | 0.0224 | 0.0232 | 0.0096 |
| −0.10 | 0.0189 | 0.0196 | 0.0097 |
| −0.08 | 0.0160 | 0.0164 | 0.0099 |
| −0.06 | 0.0135 | 0.0138 | 0.0100 |
| −0.04 | 0.0117 | 0.0119 | 0.0102 |
| −0.02 | 0.0106 | 0.0107 | 0.0102 |
| 0.00 | 0.0102 | 0.0102 | 0.0102 |
| 0.02 | 0.0106 | 0.0107 | 0.0102 |
| 0.04 | 0.0117 | 0.0119 | 0.0102 |
| 0.06 | 0.0135 | 0.0138 | 0.0100 |
| 0.08 | 0.0160 | 0.0164 | 0.0099 |
| 0.10 | 0.0189 | 0.0196 | 0.0097 |
| 0.12 | 0.0224 | 0.0232 | 0.0096 |
| 0.14 | 0.0264 | 0.0271 | 0.0095 |
| 0.16 | 0.0310 | 0.0311 | 0.0096 |
| 0.18 | 0.0360 | 0.0350 | 0.0098 |
| 0.20 | 0.0414 | 0.0385 | 0.0102 |
| 0.22 | 0.0471 | 0.0415 | 0.0109 |
| 0.24 | 0.0528 | 0.0440 | 0.0117 |

Its rises and masses are found in the same way.

| Along | Rise (meV) | Mass (mₑ) |
| --- | --- | --- |
| [0 0 1] | 1.50 | 4.1 |
| [2 2 1] | 1.70 | 3.6 |
| [2 −1 0] | 0.00 | flat |

### Effective masses

The mass that counts for conduction averages over every valley and band that the carriers occupy. With one time τ between collisions, σ = ne²τ/m, so the calculated σ/τ and n give the tensor 1/m without any knowledge of τ.

For holes at 300 K, BoltzTraP2 returned these densities and conductivities, with σ/τ in 10¹⁶ S/(m s):

| Fermi level into the band (eV) | Holes per cm³ | xx | xy | xz | yy | yz | zz |
| --- | --- | --- | --- | --- | --- | --- | --- |
| −0.270 | 1.25×10¹⁶ | 0.0028 | 0.0001 | −0.0011 | 0.0032 | −0.0053 | 0.0125 |
| −0.250 | 2.71×10¹⁶ | 0.0060 | 0.0003 | −0.0024 | 0.0070 | −0.0116 | 0.0270 |
| −0.230 | 5.88×10¹⁶ | 0.0131 | 0.0006 | −0.0051 | 0.0151 | −0.0251 | 0.0585 |
| −0.210 | 1.27×10¹⁷ | 0.0284 | 0.0013 | −0.0111 | 0.0327 | −0.0544 | 0.1269 |
| −0.190 | 2.76×10¹⁷ | 0.0615 | 0.0027 | −0.0242 | 0.0710 | −0.1179 | 0.2750 |
| −0.170 | 5.99×10¹⁷ | 0.1332 | 0.0059 | −0.0523 | 0.1538 | −0.2555 | 0.5958 |
| −0.150 | 1.30×10¹⁸ | 0.2884 | 0.0128 | −0.1134 | 0.3330 | −0.5533 | 1.2903 |
| −0.130 | 2.81×10¹⁸ | 0.6237 | 0.0278 | −0.2455 | 0.7205 | −1.1971 | 2.7916 |
| −0.110 | 6.07×10¹⁸ | 1.3458 | 0.0601 | −0.5308 | 1.5556 | −2.5842 | 6.0265 |
| −0.090 | 1.31×10¹⁹ | 2.8883 | 0.1300 | −1.1439 | 3.3428 | −5.5522 | 12.9489 |
| −0.070 | 2.79×10¹⁹ | 6.1297 | 0.2803 | −2.4489 | 7.1136 | −11.8099 | 27.5480 |
| −0.050 | 5.87×10¹⁹ | 12.7135 | 0.5999 | −5.1715 | 14.8388 | −24.6102 | 57.4272 |

Between those rows, the 1.0×10¹⁷ holes per cm³ of a net doping of 10¹⁷ have this σ/τ, in the same unit:

```
    0.022248     0.000988    -0.008744
    0.000988     0.025688    -0.042688
   -0.008744    -0.042688     0.099541
```

Dividing by ne²/mₑ = 0.2818, also in that unit, gives 1/m in 1/mₑ:

```
    0.07895     0.00351    -0.03103
    0.00351     0.09116    -0.15149
   -0.03103    -0.15149     0.35324
```

Its principal masses are 2.4 along [0 0 1], 13 along (0.98, −0.19, 0.01) and over 30 along (0.17, 0.89, 0.42). The conductivity mass of grains side by side is their harmonic mean, 5.73 mₑ. The Fermi level lies 0.216 eV from the edge, inside the gap, where one parabolic band of free electrons would hold 5.84×10¹⁵ per cm³. The density-of-states mass is therefore (1.00×10¹⁷/5.84×10¹⁵)^(2/3) = 6.64 mₑ.

With four different tenths of the k-points left out of the fit, though never the two at the edges, the conductivity mass is 5.733, 5.749, 5.652 and 5.714. Its largest change, 0.080 mₑ, is taken as the error from the sampling.

For electrons at 300 K, BoltzTraP2 returned these densities and conductivities, with σ/τ in 10¹⁶ S/(m s):

| Fermi level into the band (eV) | Electrons per cm³ | xx | xy | xz | yy | yz | zz |
| --- | --- | --- | --- | --- | --- | --- | --- |
| −0.279 | 1.03×10¹⁶ | 0.0020 | 0.0009 | −0.0001 | 0.0030 | −0.0010 | 0.0048 |
| −0.259 | 2.24×10¹⁶ | 0.0044 | 0.0019 | −0.0003 | 0.0065 | −0.0021 | 0.0104 |
| −0.239 | 4.85×10¹⁶ | 0.0094 | 0.0041 | −0.0006 | 0.0141 | −0.0046 | 0.0225 |
| −0.219 | 1.05×10¹⁷ | 0.0205 | 0.0089 | −0.0014 | 0.0306 | −0.0099 | 0.0488 |
| −0.199 | 2.28×10¹⁷ | 0.0444 | 0.0192 | −0.0030 | 0.0664 | −0.0215 | 0.1057 |
| −0.179 | 4.94×10¹⁷ | 0.0961 | 0.0416 | −0.0064 | 0.1439 | −0.0465 | 0.2291 |
| −0.159 | 1.07×10¹⁸ | 0.2082 | 0.0902 | −0.0139 | 0.3118 | −0.1008 | 0.4964 |
| −0.139 | 2.32×10¹⁸ | 0.4506 | 0.1952 | −0.0303 | 0.6748 | −0.2183 | 1.0745 |
| −0.119 | 5.02×10¹⁸ | 0.9735 | 0.4217 | −0.0658 | 1.4583 | −0.4719 | 2.3228 |
| −0.099 | 1.08×10¹⁹ | 2.0951 | 0.9073 | −0.1434 | 3.1400 | −1.0168 | 5.0051 |
| −0.079 | 2.33×10¹⁹ | 4.4722 | 1.9363 | −0.3146 | 6.7102 | −2.1758 | 10.7118 |
| −0.059 | 4.95×10¹⁹ | 9.3849 | 4.0608 | −0.6978 | 14.1149 | −4.5897 | 22.6017 |

Between those rows, the 1.0×10¹⁷ electrons per cm³ of a net doping of 10¹⁷ have this σ/τ, in the same unit:

```
    0.019449     0.008426    -0.001300
    0.008426     0.029122    -0.009421
   -0.001300    -0.009421     0.046358
```

Dividing by ne²/mₑ = 0.2818, also in that unit, gives 1/m in 1/mₑ:

```
    0.06902     0.02990    -0.00461
    0.02990     0.10334    -0.03343
   -0.00461    -0.03343     0.16451
```

Its principal masses are 5.5 along [0 0 1], 9.5 along [2 2 1] and 20 along [2 −1 0]. The conductivity mass of grains side by side is their harmonic mean, 8.91 mₑ. The Fermi level lies 0.220 eV from the edge, inside the gap, where one parabolic band of free electrons would hold 5.02×10¹⁵ per cm³. The density-of-states mass is therefore (1.00×10¹⁷/5.02×10¹⁵)^(2/3) = 7.35 mₑ.

With four different tenths of the k-points left out of the fit, though never the two at the edges, the conductivity mass is 8.902, 8.910, 8.895 and 8.930. Its largest change, 0.025 mₑ, is taken as the error from the sampling. BoltzTraP2's four fits and sums, for both carriers, took 33 s on 4 CPUs (AMD EPYC).

Hotter carriers reach further from the edge, where a band is no longer a parabola and other valleys begin:

| Carriers | T (K) | Lightest | Middle | Heaviest | Conductivity mass | Density-of-states mass |
| --- | --- | --- | --- | --- | --- | --- |
| holes | 300 | 2.35 | 12.8 | over 30 | 5.73 | 6.64 |
| holes | 600 | 4.16 | 22.3 | over 30 | 9.93 | 5.89 |
| holes | 900 | 6.84 | over 30 | over 30 | 15.6 | 5.58 |
| electrons | 300 | 5.50 | 9.52 | 20.0 | 8.91 | 7.35 |
| electrons | 600 | 9.84 | 17.2 | over 30 | 16.0 | 6.77 |
| electrons | 900 | 14.9 | 25.2 | over 30 | 23.9 | 6.42 |

### The undoped crystal

A band holds carriers as N = 2(m kT/2πħ²)^(3/2) levels at its edge would, with m the density-of-states mass above. Heat then excites nᵢ = √(N_c N_v) exp(−E_g/2kT) of each kind. The gap is 1.806 + 1.153 = 2.959 eV, with the correction from the dielectric-dependent hybrid of r²SCAN, and is kept at its value for atoms at rest. Hybrids differ in how much exact exchange they mix in, and so in the gap. In the calculation of this polymorph's optics, HSE06 widens it by 2.652 − 1.829 = 0.823 eV. That would multiply nᵢ at 300 K by exp((1.153 − 0.823) eV/2kT), which is about 590, and shows how uncertain nᵢ is.

| T (K) | N_c (per cm³) | N_v (per cm³) | E_g/2kT | nᵢ (per cm³) | Fermi level above the valence top (eV) |
| --- | --- | --- | --- | --- | --- |
| 300 | 5.00×10²⁰ | 4.30×10²⁰ | 57.23 | 6.50×10⁻⁵ | 1.477 |
| 600 | 1.25×10²¹ | 1.01×10²¹ | 28.61 | 4.21×10⁸ | 1.474 |
| 900 | 2.12×10²¹ | 1.72×10²¹ | 19.08 | 9.92×10¹² | 1.471 |

### Limits

A mass's error bar is its largest change when a tenth of the k-points is left out of the fit. That covers the sampling alone, and not the functional or the model. Spin–orbit coupling is left out of F3-2, though heavy elements make up much of a band edge in the run that relaxed the cell, so that side's mass is uncertain. No Boltzmann mobility is given for holes. The holes' conductivity mass is over 3 electron masses, so they would go only about an atomic spacing between collisions, and band transport doesn't describe them. No Boltzmann mobility is given for electrons. The electrons' conductivity mass is over 3 electron masses, so they would go only about an atomic spacing between collisions, and band transport doesn't describe them. Whether the crystal can be doped is a question for its defects.

## Thermoelectric transport in KTlV6Ag2Au2O18 (F3)

The bands are VASP's, in r²SCAN, with a Hubbard U where the polymorph has one.

The values are those of one ordering, F3-2, which stands for 99% of the polymorph at 300 K. The other orderings are left out, and so is the scattering by disorder. The bands, and any rates of scattering, are those of the calculation of the carriers.

### From the bands alone

The Seebeck coefficient S is the mean entropy that a carrier takes with it, over its charge. It depends on how the time between collisions changes with energy, and not on its size, so with few carriers, all of one kind, the bands nearly settle it. Rigid bands are filled to each doping. Two simple models show how much it hangs on the scattering: one time for all carriers, and a rate in proportion to the density of states, as sound waves give. σ/τ is the conductivity for each second of that one time. A mean S is tr(σS)/tr σ, in which each direction counts by its conductivity, so off-diagonal terms can put it outside the three entries shown. The second model's rate can turn the sign of S, which is that model's doing and no prediction. Where heat excites about as many carriers as the doping gives, electrons and holes cancel in S, which then hangs on the gap and on the ratio of their times.

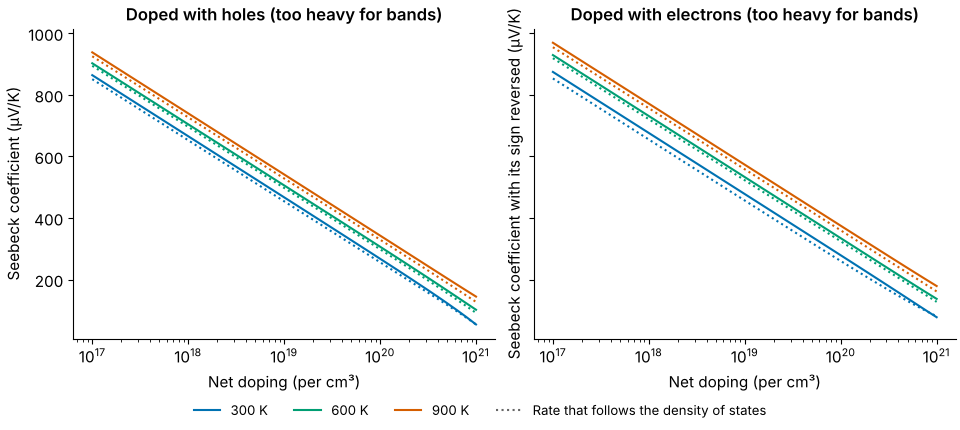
The Seebeck coefficient of KTlV6Ag2Au2O18 (F3) from its bands alone, for grains side by side. Solid lines give every carrier the same time between collisions, and dotted ones a rate of scattering in proportion to the density of states. Where the carriers are too heavy for bands, the values are only formal.

With holes, which are too heavy for band transport, so that these are formal values, BoltzTraP2's sums give the following, with S in μV/K:

| T (K) | Net doping per cm³ | Fermi level into the band (eV) | S xx | S yy | S zz | Mean S | Mean S in the second model | σ/τ (S/(m s)) |
| --- | --- | --- | --- | --- | --- | --- | --- | --- |
| 300 | 10¹⁷ | −0.216 | +849 | +892 | +868 | +864 | +851 | 4.92×10¹⁴ |
| 300 | 3×10¹⁷ | −0.188 | +754 | +797 | +773 | +769 | +756 | 1.47×10¹⁵ |
| 300 | 10¹⁸ | −0.157 | +651 | +694 | +670 | +666 | +653 | 4.91×10¹⁵ |
| 300 | 3×10¹⁸ | −0.128 | +556 | +599 | +575 | +571 | +558 | 1.47×10¹⁶ |
| 300 | 10¹⁹ | −0.097 | +452 | +495 | +471 | +467 | +454 | 4.90×10¹⁶ |
| 300 | 3×10¹⁹ | −0.068 | +357 | +401 | +376 | +372 | +360 | 1.46×10¹⁷ |
| 300 | 10²⁰ | −0.035 | +252 | +298 | +272 | +268 | +256 | 4.76×10¹⁷ |
| 300 | 3×10²⁰ | −0.002 | +155 | +205 | +175 | +170 | +162 | 1.34×10¹⁸ |
| 300 | 10²¹ | +0.049 | +46 | +104 | +62 | +54 | +54 | 3.33×10¹⁸ |
| 600 | 10¹⁷ | −0.477 | +902 | +960 | +911 | +903 | +895 | 2.84×10¹⁴ |
| 600 | 3×10¹⁷ | −0.420 | +808 | +866 | +816 | +808 | +800 | 8.51×10¹⁴ |
| 600 | 10¹⁸ | −0.358 | +705 | +762 | +713 | +705 | +696 | 2.84×10¹⁵ |
| 600 | 3×10¹⁸ | −0.301 | +610 | +668 | +618 | +610 | +602 | 8.50×10¹⁵ |
| 600 | 10¹⁹ | −0.239 | +506 | +564 | +514 | +506 | +498 | 2.83×10¹⁶ |
| 600 | 3×10¹⁹ | −0.181 | +412 | +469 | +419 | +411 | +403 | 8.43×10¹⁶ |
| 600 | 10²⁰ | −0.118 | +308 | +366 | +315 | +307 | +298 | 2.75×10¹⁷ |
| 600 | 3×10²⁰ | −0.056 | +213 | +272 | +219 | +210 | +202 | 7.74×10¹⁷ |
| 600 | 10²¹ | +0.022 | +113 | +172 | +110 | +102 | +92 | 2.02×10¹⁸ |
| 900 | 10¹⁷ | −0.756 | +960 | +1003 | +943 | +938 | +925 | 1.81×10¹⁴ |
| 900 | 3×10¹⁷ | −0.671 | +866 | +908 | +849 | +844 | +831 | 5.42×10¹⁴ |
| 900 | 10¹⁸ | −0.578 | +762 | +805 | +745 | +740 | +727 | 1.81×10¹⁵ |
| 900 | 3×10¹⁸ | −0.492 | +668 | +710 | +650 | +645 | +632 | 5.41×10¹⁵ |
| 900 | 10¹⁹ | −0.399 | +564 | +606 | +546 | +542 | +529 | 1.80×10¹⁶ |
| 900 | 3×10¹⁹ | −0.313 | +470 | +512 | +452 | +447 | +434 | 5.38×10¹⁶ |
| 900 | 10²⁰ | −0.219 | +367 | +408 | +348 | +343 | +330 | 1.76×10¹⁷ |
| 900 | 3×10²⁰ | −0.130 | +274 | +314 | +252 | +248 | +234 | 5.02×10¹⁷ |
| 900 | 10²¹ | −0.023 | +180 | +212 | +146 | +145 | +127 | 1.40×10¹⁸ |

With four different tenths of the k-points left out of the fit, the mean S at 300 K and 10¹⁹ holes per cm³ is +467.0, +467.5, +466.4 and +466.9.

With electrons, which are too heavy for band transport, so that these are formal values, BoltzTraP2's sums give the following, with S in μV/K:

| T (K) | Net doping per cm³ | Fermi level into the band (eV) | S xx | S yy | S zz | Mean S | Mean S in the second model | σ/τ (S/(m s)) |
| --- | --- | --- | --- | --- | --- | --- | --- | --- |
| 300 | 10¹⁷ | −0.220 | −862 | −877 | −882 | −875 | −853 | 3.16×10¹⁴ |
| 300 | 3×10¹⁷ | −0.192 | −767 | −782 | −788 | −780 | −759 | 9.49×10¹⁴ |
| 300 | 10¹⁸ | −0.161 | −664 | −678 | −684 | −676 | −655 | 3.16×10¹⁵ |
| 300 | 3×10¹⁸ | −0.132 | −569 | −584 | −589 | −582 | −560 | 9.48×10¹⁵ |
| 300 | 10¹⁹ | −0.101 | −465 | −480 | −485 | −478 | −457 | 3.15×10¹⁶ |
| 300 | 3×10¹⁹ | −0.072 | −370 | −385 | −390 | −383 | −363 | 9.38×10¹⁶ |
| 300 | 10²⁰ | −0.040 | −266 | −282 | −286 | −279 | −260 | 3.04×10¹⁷ |
| 300 | 3×10²⁰ | −0.008 | −170 | −188 | −190 | −183 | −170 | 8.40×10¹⁷ |
| 300 | 10²¹ | +0.037 | −64 | −89 | −80 | −78 | −81 | 2.07×10¹⁸ |
| 600 | 10¹⁷ | −0.488 | −922 | −934 | −933 | −929 | −919 | 1.76×10¹⁴ |
| 600 | 3×10¹⁷ | −0.431 | −828 | −840 | −839 | −835 | −825 | 5.29×10¹⁴ |
| 600 | 10¹⁸ | −0.369 | −724 | −736 | −735 | −731 | −721 | 1.76×10¹⁵ |
| 600 | 3×10¹⁸ | −0.312 | −630 | −642 | −641 | −637 | −626 | 5.29×10¹⁵ |
| 600 | 10¹⁹ | −0.249 | −526 | −538 | −537 | −533 | −523 | 1.76×10¹⁶ |
| 600 | 3×10¹⁹ | −0.192 | −431 | −443 | −442 | −438 | −428 | 5.25×10¹⁶ |
| 600 | 10²⁰ | −0.129 | −328 | −339 | −338 | −334 | −324 | 1.72×10¹⁷ |
| 600 | 3×10²⁰ | −0.069 | −233 | −245 | −243 | −240 | −230 | 4.90×10¹⁷ |
| 600 | 10²¹ | +0.006 | −133 | −142 | −140 | −137 | −128 | 1.37×10¹⁸ |
| 900 | 10¹⁷ | −0.773 | −967 | −969 | −973 | −970 | −955 | 1.18×10¹⁴ |
| 900 | 3×10¹⁷ | −0.688 | −873 | −875 | −879 | −875 | −860 | 3.54×10¹⁴ |
| 900 | 10¹⁸ | −0.594 | −769 | −771 | −776 | −772 | −757 | 1.18×10¹⁵ |
| 900 | 3×10¹⁸ | −0.509 | −674 | −676 | −681 | −677 | −662 | 3.54×10¹⁵ |
| 900 | 10¹⁹ | −0.415 | −571 | −573 | −577 | −573 | −558 | 1.18×10¹⁶ |
| 900 | 3×10¹⁹ | −0.330 | −476 | −478 | −483 | −479 | −464 | 3.52×10¹⁶ |
| 900 | 10²⁰ | −0.236 | −373 | −374 | −379 | −375 | −360 | 1.16×10¹⁷ |
| 900 | 3×10²⁰ | −0.147 | −279 | −280 | −285 | −281 | −265 | 3.36×10¹⁷ |
| 900 | 10²¹ | −0.043 | −178 | −176 | −183 | −179 | −161 | 9.92×10¹⁷ |

With four different tenths of the k-points left out of the fit, the mean S at 300 K and 10¹⁹ electrons per cm³ is −477.2, −477.8, −477.4 and −477.9.

### Limits

The error bar on a Seebeck coefficient from the bands alone is its largest change when a tenth of the k-points is left out of the fit. That covers the sampling alone, and not the functional or the model. Spin–orbit coupling is left out of F3-2, though heavy elements make up much of a band edge in the run that relaxed the cell, so that side's mass is uncertain. No power factor is given for holes. The holes' conductivity mass is over 3 electron masses, so they would go only about an atomic spacing between collisions, and band transport doesn't describe them. No power factor is given for electrons. The electrons' conductivity mass is over 3 electron masses, so they would go only about an atomic spacing between collisions, and band transport doesn't describe them. The holes are so heavy that they may hop, and the Seebeck coefficient of a band then doesn't apply. The electrons are so heavy that they may hop, and the Seebeck coefficient of a band then doesn't apply. The bands are taken as rigid, and as they are at 0 K. Whether the crystal can be doped so far, or survives these temperatures, isn't decided here.
